# Simulated properties of Na3LiGa2Cu3Ag3I12, polymorph F1

The nominal charges in Na3LiGa2Cu3Ag3I12 are Na +1, Li +1, Ga +1, Cu +1, Ag +1 and I -1. A structure search gave the polymorphs and their orderings their names. “The learned potential” is the interatomic potential of that search. Our DFT code, like VASP, is a plane-wave DFT code. These logs supplement a report on the compound, whose other calculations supply the inputs that aren't derived here.

F1-1432, an ordering of polymorph F1, as relaxed in r²SCAN+rVV10 with no U, in fractional coordinates:
P1; a 7.736, b 7.749, c 26.922, α 89.3, β 89.3, γ 69.5
Na 0.630 0.128 0.043
Na 0.637 0.140 0.699
Na 0.133 0.124 0.962
Na 0.135 0.135 0.786
Na 0.131 0.632 0.871
Na 0.621 0.635 0.961
Li 0.759 0.784 0.216
Li 0.774 0.268 0.302
Ga 0.632 0.133 0.871
Ga 0.126 0.627 0.042
Ga 0.138 0.637 0.696
Ga 0.637 0.634 0.785
Cu 0.268 0.771 0.460
Cu 0.268 0.766 0.294
Cu 0.262 0.762 0.128
Cu 0.272 0.272 0.542
Cu 0.768 0.269 0.465
Cu 0.767 0.772 0.541
Ag 0.293 0.248 0.217
Ag 0.277 0.264 0.385
Ag 0.131 0.126 0.618
Ag 0.765 0.779 0.383
Ag 0.791 0.289 0.138
Ag 0.634 0.637 0.621
I 0.407 0.409 0.466
I 0.385 0.888 0.049
I 0.377 0.878 0.376
I 0.383 0.867 0.211
I 0.399 0.407 0.300
I 0.395 0.399 0.131
I 0.378 0.380 0.958
I 0.404 0.909 0.532
I 0.376 0.878 0.874
I 0.390 0.898 0.694
I 0.382 0.381 0.786
I 0.403 0.396 0.616
I 0.905 0.908 0.465
I 0.878 0.380 0.042
I 0.887 0.388 0.386
I 0.901 0.411 0.223
I 0.907 0.895 0.296
I 0.899 0.896 0.133
I 0.879 0.880 0.958
I 0.906 0.407 0.537
I 0.885 0.387 0.873
I 0.891 0.381 0.695
I 0.888 0.891 0.786
I 0.891 0.901 0.615
Na has 6 I at 3.09–3.30 Å; Li has 4 I at 2.70–2.76 Å; Ga has 6 I at 3.11–3.34 Å; Cu has 4 I at 2.59–2.69 Å; Ag has 4 or 6 I at 2.74–3.44 Å.
By those neighbours, the Na polyhedra share corners and edges with one another and form sheets; the Li polyhedra share corners with one another and form chains; the Ga polyhedra share corners and edges with one another and form sheets; the Cu polyhedra share corners with one another and form sheets; the Ag polyhedra share corners and edges with one another and form sheets. All the bonds between cations and anions together form a three-dimensional network.

F1-1, one ordering of polymorph F1, as relaxed in r²SCAN+rVV10 with no U, in fractional coordinates:
Cm; a 12.645, b 8.780, c 26.780, α 90.0, β 92.2, γ 90.0
Na 4b 0.640 0.750 0.963
Na 4b 0.656 0.750 0.136
Na 2a 0.898 0.000 0.042
Na 2a 0.398 0.000 0.042
Li 2a 0.925 0.000 0.204
Li 2a 0.424 0.000 0.205
Ga 4b 0.627 0.752 0.319
Ga 2a 0.800 0.000 0.355
Ga 2a 0.297 0.000 0.350
Cu 2a 0.718 0.000 0.785
Cu 4b 0.465 0.251 0.702
Cu 2a 0.693 0.000 0.456
Cu 2a 0.209 0.000 0.625
Cu 2a 0.192 0.000 0.459
Ag 2a 0.709 0.000 0.630
Ag 4b 0.448 0.253 0.535
Ag 4b 0.475 0.246 0.864
Ag 2a 0.218 0.000 0.781
I 2a 0.587 0.000 0.539
I 4b 0.385 0.249 0.959
I 4b 0.335 0.235 0.625
I 4b 0.344 0.266 0.779
I 2a 0.576 0.000 0.712
I 2a 0.625 0.000 0.870
I 2a 0.648 0.000 0.048
I 4b 0.303 0.249 0.452
I 4b 0.404 0.250 0.130
I 4b 0.412 0.251 0.280
I 2a 0.655 0.000 0.220
I 2a 0.540 0.000 0.389
I 2a 0.092 0.000 0.543
I 2a 0.078 0.000 0.697
I 2a 0.120 0.000 0.874
I 2a 0.148 0.000 0.048
I 2a 0.156 0.000 0.220
I 2a 0.041 0.000 0.391
Na has 6 I at 3.11–3.32 Å; Li has 6 I at 2.94–3.45 Å; Ga has 4 or 6 I at 2.88–3.50 Å (uncounted ones from 3.48); Cu has 4 I at 2.59–2.63 Å; Ag has 4 I at 2.77–2.90 Å.
By those neighbours, the Na polyhedra share corners and edges with one another and form sheets; the Li polyhedra share corners and edges with one another and form sheets; the Ga polyhedra share corners and edges with one another and form sheets; the Cu polyhedra share corners with one another and form sheets; the Ag polyhedra share corners with one another and form sheets. All the bonds between cations and anions together form a three-dimensional network.

A calculation below may use another cell or other axes, or relax the structure again.

## Charges and bonding of Na3LiGa2Cu3Ag3I12 in polymorph F1

Values are for ordering F1-1432 (P1) alone. It stands for 99% of this polymorph's weight at 300 K, which includes any orderings that have no DFT of their own.

Bader's analysis divides space at the surfaces across which the electron density has no gradient, so that each nucleus has a basin. The basins were found in the density of all electrons, rebuilt from the projector-augmented waves, with the weights of Yu and Trinkle in critic2. The smooth valence density was then added up in them, since a grid can't resolve the cusps at the nuclei.

The cell has 48 atoms, and these vectors in Å, which fix the axes x, y and z and all fractional coordinates: a₁ = (7.7363, -0.0252, 0.0106); a₂ = (2.7399, 7.2484, 0.0092); a₃ = (0.3070, 0.2101, 26.9192). The density is that of r²SCAN+rVV10 in VASP at 600 eV, on a 3×3×1 mesh of k-points, and is tabulated on a grid of 144×144×450 points.

```
       N       E                     dE             d eps       ncg     rms          rms(c)
DAV:   1    -0.861286189838E+03   -0.86129E+03   -0.10444E-04  2368   0.221E-02    0.611E-02
DAV:   2    -0.861286190722E+03   -0.88457E-06   -0.77574E-06  1976   0.147E-02    0.592E-02
DAV:   3    -0.861286194236E+03   -0.35136E-05   -0.39994E-06  1904   0.280E-02    0.159E-02
DAV:   4    -0.861286195763E+03   -0.15271E-05   -0.59395E-06  1792   0.792E-03    0.633E-03
DAV:   5    -0.861286194919E+03    0.84363E-06   -0.11660E-06  1744   0.115E-02
   1 F= -.86128619E+03 E0= -.86128619E+03  d E =-.701803E-36
```

This is critic2's table, with the atoms in order of atomic number. Volumes are in bohr³, each of 0.14818 Å³. The last column has the valence electrons in each basin, and the columns cp, ncp and mult, which label the sites, aren't used. Nor are Pop and Lap, the sums of the whole density and its Laplacian, which the cusps spoil.

```
* Integrated atomic properties
# Integrable properties 1 to 4
# Id   cp   ncp   Name  Z   mult     Volume            Pop             Lap          electrons
  1    1    1      Li   3   --   2.80844918E+01  2.11363109E+00 -3.35533322E-01  2.11330985E+00
  2    2    2      Li   3   --   2.73773281E+01  2.11681155E+00 -5.44322859E-02  2.11682921E+00
  3    3    3      Na   11  --   6.84924773E+01  1.00849270E+01  9.83377087E-02  6.14089907E+00
  4    4    4      Na   11  --   6.70019489E+01  1.01415146E+01  1.38338691E+00  6.14572327E+00
  5    5    5      Na   11  --   6.88920278E+01  1.01549709E+01 -2.92031689E-01  6.14054406E+00
  6    6    6      Na   11  --   7.01275416E+01  1.01158863E+01  3.02680713E-01  6.13918980E+00
  7    7    7      Na   11  --   6.80649975E+01  1.03508725E+01  8.74513313E-01  6.14159399E+00
  8    8    8      Na   11  --   6.89629576E+01  1.00514224E+01 -2.78274540E-01  6.13887997E+00
  9    9    9      Cu   29  --   1.17469605E+02  2.85203565E+01 -7.03196297E-02  1.06151938E+01
  10   10   10     Cu   29  --   1.15992323E+02  2.74667797E+01 -1.72610239E-02  1.06144105E+01
  11   11   11     Cu   29  --   1.09642069E+02  2.75421627E+01 -2.20570196E-02  1.06123071E+01
  12   12   12     Cu   29  --   1.06252192E+02  2.88399981E+01 -1.51865790E+00  1.06230056E+01
  13   13   13     Cu   29  --   1.16640925E+02  2.74650341E+01 -4.03197238E-02  1.06180960E+01
  14   14   14     Cu   29  --   1.06171610E+02  2.77666000E+01 -2.14550796E-01  1.06220685E+01
  15   15   15     Ga   31  --   1.56725323E+02  3.58882288E+01 -1.33808487E+00  1.24657902E+01
  16   16   16     Ga   31  --   1.55543307E+02  3.00681456E+01 -2.52294798E-02  1.24770756E+01
  17   17   17     Ga   31  --   1.57012974E+02  3.03493994E+01 -1.12248241E+00  1.24619579E+01
  18   18   18     Ga   31  --   1.64390666E+02  2.94542377E+01 -2.31399577E-01  1.24411301E+01
  19   19   19     Ag   47  --   1.72687586E+02  4.67801765E+01  1.25115667E+00  1.86830452E+01
  20   20   20     Ag   47  --   1.70491235E+02  4.65217412E+01  7.09946038E-01  1.86814840E+01
  21   21   21     Ag   47  --   1.45431584E+02  5.23363943E+01 -4.38882852E+00  1.86384419E+01
  22   22   22     Ag   47  --   1.71594100E+02  4.58703581E+01  7.29653242E-01  1.86789722E+01
  23   23   23     Ag   47  --   1.71836012E+02  4.52624362E+01  2.47061963E-01  1.86939245E+01
  24   24   24     Ag   47  --   1.46063866E+02  4.57286027E+01  3.64929915E+01  1.86259092E+01
  25   25   25     I    53  --   2.66957448E+02  5.16769516E+01  9.81781875E-03  7.35692303E+00
  26   26   26     I    53  --   3.50816310E+02  5.22630665E+01  4.03352027E-01  7.67748021E+00
  27   27   27     I    53  --   2.73489001E+02  5.17933529E+01 -1.41947434E+00  7.35300954E+00
  28   28   28     I    53  --   3.06215964E+02  6.10162129E+01 -1.93069678E+00  7.48746367E+00
  29   29   29     I    53  --   3.02511560E+02  5.19315351E+01  8.15439575E-03  7.47834616E+00
  30   30   30     I    53  --   2.96477773E+02  5.21834163E+01 -4.60551609E-01  7.44011918E+00
  31   31   31     I    53  --   3.39642513E+02  5.26268825E+01 -4.74845004E-01  7.74234871E+00
  32   32   32     I    53  --   2.68145608E+02  5.16938606E+01  2.43269393E-01  7.36722602E+00
  33   33   33     I    53  --   3.46259618E+02  5.24010526E+01  8.23376109E-01  7.76122362E+00
  34   34   34     I    53  --   3.01797147E+02  5.21675709E+01  1.15607044E+00  7.57739767E+00
  35   35   35     I    53  --   3.30712128E+02  5.21111084E+01  4.12587488E+00  7.70302335E+00
  36   36   36     I    53  --   2.97951472E+02  1.37914022E+02 -2.71948376E+01  7.50760597E+00
  37   37   37     I    53  --   2.68331787E+02  5.18952819E+01  2.01922682E-01  7.35808586E+00
  38   38   38     I    53  --   3.38102777E+02  5.19882781E+01 -5.85343543E-02  7.65498164E+00
  39   39   39     I    53  --   2.98870466E+02  5.17384214E+01 -1.39082711E-01  7.48076411E+00
  40   40   40     I    53  --   3.27813012E+02  5.18627646E+01  9.89754763E-01  7.58709728E+00
  41   41   41     I    53  --   3.33384684E+02  5.19703834E+01  2.06055699E-01  7.61782399E+00
  42   42   42     I    53  --   3.26778060E+02  5.23033019E+01  2.49547322E-02  7.57582755E+00
  43   43   43     I    53  --   3.39745845E+02  5.23129257E+01  9.25642055E-02  7.74252804E+00
  44   44   44     I    53  --   2.62231108E+02  5.17884821E+01 -1.34395238E-02  7.36068839E+00
  45   45   45     I    53  --   3.44597327E+02  5.25278212E+01  3.12216848E-03  7.75096841E+00
  46   46   46     I    53  --   3.01285956E+02  5.84948125E+01 -1.69073696E+00  7.58766389E+00
  47   47   47     I    53  --   3.31003279E+02  5.20384334E+01  5.29568441E-02  7.70350505E+00
  48   48   48     I    53  --   2.94968536E+02  5.51751169E+01 -7.09931258E+00  7.49811800E+00
------------------------------------------------------------------------------------------------
  Sum                            1.01990385E+04  1.99486574E+03 -5.88489257E-11  4.48000001E+02
```

critic2 took 30.0 s, reading the grids included, with 16 threads (AMD EPYC).

The basins hold 448.000 of the cell's 448 valence electrons, and fill 1511.34 of its 1511.34 Å³. An atom's charge is the valence count that the calculation gives it, less the electrons N in its basin. Its radius is that of a sphere of the basin's volume.

| Site | Atoms | Fractional position | Valence | N | Charge (e) | Volume (Å³) | Radius (Å) |
| --- | --- | --- | --- | --- | --- | --- | --- |
| Na1 | 1 | 0.630 0.128 0.043 | 7 | 6.141 | +0.859 | 10.15 | 1.34 |
| Na2 | 1 | 0.637 0.140 0.699 | 7 | 6.146 | +0.854 | 9.93 | 1.33 |
| Na3 | 1 | 0.133 0.124 0.962 | 7 | 6.141 | +0.859 | 10.21 | 1.35 |
| Na4 | 1 | 0.135 0.135 0.786 | 7 | 6.139 | +0.861 | 10.39 | 1.35 |
| Na5 | 1 | 0.131 0.632 0.871 | 7 | 6.142 | +0.858 | 10.09 | 1.34 |
| Na6 | 1 | 0.621 0.635 0.961 | 7 | 6.139 | +0.861 | 10.22 | 1.35 |
| Li1 | 1 | 0.759 0.784 0.216 | 3 | 2.113 | +0.887 | 4.16 | 1.00 |
| Li2 | 1 | 0.774 0.268 0.302 | 3 | 2.117 | +0.883 | 4.06 | 0.99 |
| Ga1 | 1 | 0.632 0.133 0.871 | 13 | 12.466 | +0.534 | 23.22 | 1.77 |
| Ga2 | 1 | 0.126 0.627 0.042 | 13 | 12.477 | +0.523 | 23.05 | 1.77 |
| Ga3 | 1 | 0.138 0.637 0.696 | 13 | 12.462 | +0.538 | 23.27 | 1.77 |
| Ga4 | 1 | 0.637 0.634 0.785 | 13 | 12.441 | +0.559 | 24.36 | 1.80 |
| Cu1 | 1 | 0.268 0.771 0.460 | 11 | 10.615 | +0.385 | 17.41 | 1.61 |
| Cu2 | 1 | 0.268 0.766 0.294 | 11 | 10.614 | +0.386 | 17.19 | 1.60 |
| Cu3 | 1 | 0.262 0.762 0.128 | 11 | 10.612 | +0.388 | 16.25 | 1.57 |
| Cu4 | 1 | 0.272 0.272 0.542 | 11 | 10.623 | +0.377 | 15.74 | 1.55 |
| Cu5 | 1 | 0.768 0.269 0.465 | 11 | 10.618 | +0.382 | 17.28 | 1.60 |
| Cu6 | 1 | 0.767 0.772 0.541 | 11 | 10.622 | +0.378 | 15.73 | 1.55 |
| Ag1 | 1 | 0.293 0.248 0.217 | 19 | 18.683 | +0.317 | 25.59 | 1.83 |
| Ag2 | 1 | 0.277 0.264 0.385 | 19 | 18.681 | +0.319 | 25.26 | 1.82 |
| Ag3 | 1 | 0.131 0.126 0.618 | 19 | 18.638 | +0.362 | 21.55 | 1.73 |
| Ag4 | 1 | 0.765 0.779 0.383 | 19 | 18.679 | +0.321 | 25.43 | 1.82 |
| Ag5 | 1 | 0.791 0.289 0.138 | 19 | 18.694 | +0.306 | 25.46 | 1.83 |
| Ag6 | 1 | 0.634 0.637 0.621 | 19 | 18.626 | +0.374 | 21.64 | 1.73 |
| I1 | 1 | 0.407 0.409 0.466 | 7 | 7.357 | -0.357 | 39.56 | 2.11 |
| I2 | 1 | 0.385 0.888 0.049 | 7 | 7.678 | -0.678 | 51.99 | 2.32 |
| I3 | 1 | 0.377 0.878 0.376 | 7 | 7.353 | -0.353 | 40.53 | 2.13 |
| I4 | 1 | 0.383 0.867 0.211 | 7 | 7.487 | -0.487 | 45.38 | 2.21 |
| I5 | 1 | 0.399 0.407 0.300 | 7 | 7.478 | -0.478 | 44.83 | 2.20 |
| I6 | 1 | 0.395 0.399 0.131 | 7 | 7.440 | -0.440 | 43.93 | 2.19 |
| I7 | 1 | 0.378 0.380 0.958 | 7 | 7.742 | -0.742 | 50.33 | 2.29 |
| I8 | 1 | 0.404 0.909 0.532 | 7 | 7.367 | -0.367 | 39.74 | 2.12 |
| I9 | 1 | 0.376 0.878 0.874 | 7 | 7.761 | -0.761 | 51.31 | 2.31 |
| I10 | 1 | 0.390 0.898 0.694 | 7 | 7.577 | -0.577 | 44.72 | 2.20 |
| I11 | 1 | 0.382 0.381 0.786 | 7 | 7.703 | -0.703 | 49.01 | 2.27 |
| I12 | 1 | 0.403 0.396 0.616 | 7 | 7.508 | -0.508 | 44.15 | 2.19 |
| I13 | 1 | 0.905 0.908 0.465 | 7 | 7.358 | -0.358 | 39.76 | 2.12 |
| I14 | 1 | 0.878 0.380 0.042 | 7 | 7.655 | -0.655 | 50.10 | 2.29 |
| I15 | 1 | 0.887 0.388 0.386 | 7 | 7.481 | -0.481 | 44.29 | 2.19 |
| I16 | 1 | 0.901 0.411 0.223 | 7 | 7.587 | -0.587 | 48.58 | 2.26 |
| I17 | 1 | 0.907 0.895 0.296 | 7 | 7.618 | -0.618 | 49.40 | 2.28 |
| I18 | 1 | 0.899 0.896 0.133 | 7 | 7.576 | -0.576 | 48.42 | 2.26 |
| I19 | 1 | 0.879 0.880 0.958 | 7 | 7.742 | -0.742 | 50.35 | 2.29 |
| I20 | 1 | 0.906 0.407 0.537 | 7 | 7.361 | -0.361 | 38.86 | 2.10 |
| I21 | 1 | 0.885 0.387 0.873 | 7 | 7.751 | -0.751 | 51.06 | 2.30 |
| I22 | 1 | 0.891 0.381 0.695 | 7 | 7.588 | -0.588 | 44.65 | 2.20 |
| I23 | 1 | 0.888 0.891 0.786 | 7 | 7.704 | -0.704 | 49.05 | 2.27 |
| I24 | 1 | 0.891 0.901 0.615 | 7 | 7.498 | -0.498 | 43.71 | 2.19 |

For an error bar the charges were found again in r²SCAN with lighter settings: 500 eV, a 2×2×1 mesh, a grid of 108×108×384 points and no rVV10.

```
* Integrated atomic properties
# Integrable properties 1 to 4
# Id   cp   ncp   Name  Z   mult     Volume            Pop             Lap          electrons
  1    1    1      Li   3   --   2.83160012E+01  2.11472445E+00  1.55303400E-01  2.11423097E+00
  2    2    2      Li   3   --   2.75937239E+01  2.11818329E+00  9.04542249E-01  2.11793153E+00
  3    3    3      Na   11  --   6.87023678E+01  1.00928765E+01 -4.77033022E-01  6.14012997E+00
  4    4    4      Na   11  --   6.71920554E+01  1.01142174E+01 -1.03874633E+00  6.14502460E+00
  5    5    5      Na   11  --   6.90847055E+01  1.00086556E+01  1.67728888E-01  6.13963525E+00
  6    6    6      Na   11  --   7.03529745E+01  1.00618382E+01 -8.71353149E-01  6.13843310E+00
  7    7    7      Na   11  --   6.82329905E+01  1.00479841E+01  8.20832972E-02  6.14076529E+00
  8    8    8      Na   11  --   6.91608535E+01  1.01581666E+01 -1.22109737E+00  6.13810405E+00
  9    9    9      Cu   29  --   1.16769584E+02  2.76644295E+01 -4.74755838E-02  1.06067080E+01
  10   10   10     Cu   29  --   1.16114011E+02  3.04912526E+01 -1.27283552E-01  1.06091444E+01
  11   11   11     Cu   29  --   1.09897893E+02  2.78036000E+01 -3.11647322E-01  1.06070357E+01
  12   12   12     Cu   29  --   1.05928202E+02  2.75347306E+01 -3.25288005E-02  1.06131261E+01
  13   13   13     Cu   29  --   1.15871615E+02  3.15895372E+01 -6.49616762E-01  1.06091491E+01
  14   14   14     Cu   29  --   1.05868374E+02  2.74607719E+01  5.89798042E-02  1.06124936E+01
  15   15   15     Ga   31  --   1.56911020E+02  2.89121020E+01 -6.22478147E-02  1.24644610E+01
  16   16   16     Ga   31  --   1.56029150E+02  2.92739442E+01 -4.28432851E+00  1.24781274E+01
  17   17   17     Ga   31  --   1.57094880E+02  3.06829606E+01  2.00019938E-01  1.24610015E+01
  18   18   18     Ga   31  --   1.64668560E+02  2.89738109E+01  4.92357904E-01  1.24392678E+01
  19   19   19     Ag   47  --   1.72454782E+02  4.47732495E+01 -8.15898132E-01  1.86791774E+01
  20   20   20     Ag   47  --   1.70351210E+02  4.52241876E+01  9.89024036E-01  1.86770162E+01
  21   21   21     Ag   47  --   1.45615269E+02  4.49387994E+01  1.29526264E-01  1.86401042E+01
  22   22   22     Ag   47  --   1.71628465E+02  4.58242124E+01  2.00706928E+00  1.86753055E+01
  23   23   23     Ag   47  --   1.72648366E+02  4.50885165E+01  1.65021563E+00  1.86930155E+01
  24   24   24     Ag   47  --   1.46184912E+02  4.49009216E+01 -4.87321168E-01  1.86283406E+01
  25   25   25     I    53  --   2.67302182E+02  5.83988266E+01 -1.74432367E-01  7.36491664E+00
  26   26   26     I    53  --   3.50281087E+02  5.23658487E+01  4.40807316E-01  7.67764318E+00
  27   27   27     I    53  --   2.73835673E+02  5.12150681E+01 -3.37627332E+00  7.35857627E+00
  28   28   28     I    53  --   3.06430301E+02  5.18141200E+01  1.64256685E+00  7.49202751E+00
  29   29   29     I    53  --   3.02343589E+02  9.04269139E+01  2.40773471E+00  7.48067683E+00
  30   30   30     I    53  --   2.96370054E+02  5.20248062E+01 -1.66236565E+00  7.44247104E+00
  31   31   31     I    53  --   3.39491289E+02  5.73702365E+01 -1.10248382E+00  7.74325385E+00
  32   32   32     I    53  --   2.68545474E+02  5.13717068E+01 -1.08234600E-02  7.37466760E+00
  33   33   33     I    53  --   3.45922638E+02  5.14785669E+01 -3.55872433E-01  7.76179165E+00
  34   34   34     I    53  --   3.01707818E+02  5.23278609E+01  7.74907421E-01  7.57822654E+00
  35   35   35     I    53  --   3.30628226E+02  5.23800138E+01 -3.34395665E-01  7.70365065E+00
  36   36   36     I    53  --   2.97595690E+02  5.10998749E+01  3.02395177E-01  7.50862003E+00
  37   37   37     I    53  --   2.68678785E+02  5.18226965E+01  6.03402351E-01  7.36624599E+00
  38   38   38     I    53  --   3.37498082E+02  7.20165921E+01  8.07968897E+00  7.65495005E+00
  39   39   39     I    53  --   2.99299306E+02  5.37002763E+01 -5.78421880E-01  7.48513909E+00
  40   40   40     I    53  --   3.27455499E+02  5.17703476E+01 -4.34263909E-02  7.58744511E+00
  41   41   41     I    53  --   3.33138416E+02  5.19935188E+01  6.45781270E-01  7.61930255E+00
  42   42   42     I    53  --   3.26542415E+02  5.58436357E+01 -3.38773364E+00  7.57795109E+00
  43   43   43     I    53  --   3.39561374E+02  5.36947484E+01 -1.58331958E+00  7.74335173E+00
  44   44   44     I    53  --   2.62657188E+02  5.30641701E+01 -3.95171714E-01  7.36811531E+00
  45   45   45     I    53  --   3.44343122E+02  5.14931693E+01  1.32601244E+00  7.75178229E+00
  46   46   46     I    53  --   3.01295686E+02  5.55646392E+01  2.36041012E-01  7.58883410E+00
  47   47   47     I    53  --   3.30910837E+02  5.30506391E+01  3.33091261E-01  7.70411942E+00
  48   48   48     I    53  --   2.94531833E+02  5.15715158E+01 -1.97982033E-01  7.49851588E+00
------------------------------------------------------------------------------------------------
  Sum                            1.01990385E+04  1.95371347E+03 -2.82990020E-11  4.48000003E+02
```

critic2 took 13.6 s, reading the grids included, with 16 threads (Intel(R) Xeon(R) Processor).

Then they were found with those settings in the hybrid HSE06.

```
       N       E                     dE             d eps       ncg     rms          rms(c)
DAV:   1    -0.126384951308E+03   -0.12638E+03   -0.58281E+00  3296   0.186E+01    0.241E+00
DAV:   2    -0.126577160128E+03   -0.19221E+00   -0.22115E+00  2776   0.599E+00    0.337E+00
DAV:   3    -0.126571343658E+03    0.58165E-02   -0.30625E-01  3224   0.285E+00    0.398E+00
DAV:   4    -0.126566871018E+03    0.44726E-02   -0.97009E-02  3512   0.145E+00    0.355E+00
DAV:   5    -0.126565887943E+03    0.98307E-03   -0.17138E-02  2664   0.669E-01    0.284E+00
DAV:   6    -0.126564786414E+03    0.11015E-02   -0.23851E-03  1568   0.344E-01    0.225E+00
DAV:   7    -0.126564476210E+03    0.31020E-03   -0.24051E-03  1528   0.166E-01    0.174E+00
DAV:   8    -0.126564365800E+03    0.11041E-03   -0.94002E-04  1360   0.148E-01    0.140E+00
DAV:   9    -0.126564377918E+03   -0.12118E-04   -0.10238E-03  1312   0.101E-01    0.116E+00
DAV:  10    -0.126564422922E+03   -0.45004E-04   -0.49666E-04  1208   0.988E-02    0.895E-01
DAV:  11    -0.126564477548E+03   -0.54626E-04   -0.54905E-04  1200   0.842E-02    0.723E-01
DAV:  12    -0.126564527499E+03   -0.49951E-04   -0.37999E-04  1168   0.788E-02    0.566E-01
DAV:  13    -0.126564569746E+03   -0.42247E-04   -0.34511E-04  1144   0.690E-02    0.452E-01
DAV:  14    -0.126564605262E+03   -0.35516E-04   -0.29330E-04  1120   0.652E-02
   1 F= -.12656461E+03 E0= -.12656461E+03  d E =-.746646E-18
```

```
* Integrated atomic properties
# Integrable properties 1 to 4
# Id   cp   ncp   Name  Z   mult     Volume            Pop             Lap          electrons
  1    1    1      Li   3   --   2.87911835E+01  2.12209102E+00  1.53388584E-01  2.12128514E+00
  2    2    2      Li   3   --   2.79873680E+01  2.12482241E+00  6.74405437E-01  2.12425467E+00
  3    3    3      Na   11  --   6.91259643E+01  1.00981933E+01 -1.25604397E+00  6.14521433E+00
  4    4    4      Na   11  --   6.75856004E+01  1.01198729E+01 -7.53435886E-01  6.15049581E+00
  5    5    5      Na   11  --   6.95063110E+01  1.00141264E+01 -2.75836763E-01  6.14494059E+00
  6    6    6      Na   11  --   7.07993755E+01  1.00672221E+01 -7.05750137E-01  6.14377862E+00
  7    7    7      Na   11  --   6.86506710E+01  1.00536710E+01  8.93095075E-02  6.14636138E+00
  8    8    8      Na   11  --   6.95835737E+01  1.01635446E+01 -1.44418446E+00  6.14330038E+00
  9    9    9      Cu   29  --   1.15753690E+02  2.76753760E+01 -2.84333874E-02  1.06169898E+01
  10   10   10     Cu   29  --   1.15190929E+02  3.05044098E+01  4.46609332E-04  1.06219237E+01
  11   11   11     Cu   29  --   1.09392323E+02  2.78228170E+01 -2.70615465E-01  1.06267264E+01
  12   12   12     Cu   29  --   1.05334960E+02  2.75494742E+01  1.74464054E-03  1.06274502E+01
  13   13   13     Cu   29  --   1.14882172E+02  3.16014774E+01 -5.98302466E-01  1.06205440E+01
  14   14   14     Cu   29  --   1.05273948E+02  2.74756594E+01  6.75265514E-02  1.06269931E+01
  15   15   15     Ga   31  --   1.55710134E+02  2.88701926E+01  3.26920961E-02  1.24235304E+01
  16   16   16     Ga   31  --   1.54552209E+02  2.92235627E+01 -4.61106941E+00  1.24282292E+01
  17   17   17     Ga   31  --   1.55792091E+02  3.06405475E+01  3.62810343E-01  1.24191696E+01
  18   18   18     Ga   31  --   1.63390526E+02  2.89321008E+01  7.13416267E-01  1.23984561E+01
  19   19   19     Ag   47  --   1.72061747E+02  4.47766006E+01 -6.54824642E-01  1.86820714E+01
  20   20   20     Ag   47  --   1.70038950E+02  4.52261253E+01  8.99555362E-01  1.86781801E+01
  21   21   21     Ag   47  --   1.45104779E+02  4.49307246E+01  4.24399968E-02  1.86317737E+01
  22   22   22     Ag   47  --   1.71257232E+02  4.58257447E+01  1.85976717E+00  1.86761087E+01
  23   23   23     Ag   47  --   1.72363293E+02  4.50931474E+01  1.48178986E+00  1.86973810E+01
  24   24   24     Ag   47  --   1.45593358E+02  4.48913136E+01 -4.58137685E-01  1.86185690E+01
  25   25   25     I    53  --   2.68038521E+02  5.83929743E+01 -1.66784351E-01  7.35852923E+00
  26   26   26     I    53  --   3.50476374E+02  5.23668992E+01 -1.08995156E-02  7.67887227E+00
  27   27   27     I    53  --   2.74389044E+02  5.12091316E+01 -3.16160129E+00  7.35209444E+00
  28   28   28     I    53  --   3.06821788E+02  5.18073643E+01  1.41787588E+00  7.48492204E+00
  29   29   29     I    53  --   3.02552977E+02  9.04203944E+01  2.68440602E+00  7.47368355E+00
  30   30   30     I    53  --   2.96702611E+02  5.20247299E+01 -1.48092457E+00  7.44254391E+00
  31   31   31     I    53  --   3.39690601E+02  5.73809730E+01 -5.61001347E-01  7.75468109E+00
  32   32   32     I    53  --   2.69344253E+02  5.13675512E+01 -8.43243939E-03  7.37033990E+00
  33   33   33     I    53  --   3.46011984E+02  5.14871430E+01 -3.49842903E-01  7.77143347E+00
  34   34   34     I    53  --   3.01911022E+02  5.23353837E+01  6.56116615E-01  7.58639935E+00
  35   35   35     I    53  --   3.31105066E+02  5.23970012E+01 -4.08573040E-01  7.72175851E+00
  36   36   36     I    53  --   2.98326514E+02  5.11074685E+01  3.96631023E-01  7.51640797E+00
  37   37   37     I    53  --   2.69437270E+02  5.18168143E+01  6.35824193E-01  7.35988868E+00
  38   38   38     I    53  --   3.37596789E+02  7.20196352E+01  9.49306261E+00  7.65851105E+00
  39   39   39     I    53  --   2.99564951E+02  5.36948721E+01 -6.45152100E-01  7.47891715E+00
  40   40   40     I    53  --   3.27386176E+02  5.17642894E+01 -2.62485661E-01  7.58116746E+00
  41   41   41     I    53  --   3.33389838E+02  5.19871548E+01  6.09620097E-01  7.61219899E+00
  42   42   42     I    53  --   3.26832745E+02  5.58431078E+01 -3.25686321E+00  7.57750369E+00
  43   43   43     I    53  --   3.39765322E+02  5.37055585E+01 -1.26579036E+00  7.75484826E+00
  44   44   44     I    53  --   2.63264603E+02  5.30586271E+01 -4.93546130E-01  7.36237417E+00
  45   45   45     I    53  --   3.44532415E+02  5.15032937E+01  1.18754243E+00  7.76297776E+00
  46   46   46     I    53  --   3.01584613E+02  5.55740953E+01 -7.12271348E-02  7.59890541E+00
  47   47   47     I    53  --   3.31390394E+02  5.30676067E+01 -8.31799154E-03  7.72222420E+00
  48   48   48     I    53  --   2.95200266E+02  5.15778797E+01 -2.52294982E-01  7.50509322E+00
------------------------------------------------------------------------------------------------
  Sum                            1.01990385E+04  1.95371277E+03 -4.91623409E-11  4.48000003E+02
```

The error bar is the root of the sum of the squares of the two changes in each element's mean. It covers the settings and the choice between these two functionals, and not the choice of how to divide space.

| Element | First run (e) | Lighter settings (e) | HSE06 (e) | ± |
| --- | --- | --- | --- | --- |
| Na | +0.859 | +0.860 | +0.854 | 0.005 |
| Li | +0.885 | +0.884 | +0.877 | 0.007 |
| Ga | +0.538 | +0.539 | +0.583 | 0.043 |
| Cu | +0.382 | +0.390 | +0.377 | 0.016 |
| Ag | +0.333 | +0.335 | +0.336 | 0.002 |
| I | -0.557 | -0.560 | -0.562 | 0.003 |

Hirshfeld's rule divides space otherwise. It shares the density at each point among the atoms in proportion to their free, neutral densities, and usually gives smaller charges. Here it was applied to the smooth valence density of the first run.

```
* Integrated atomic properties
# Integrable properties 1 to 4
# Id   cp   ncp   Name  Z   mult     Volume            Pop             Lap          electrons
  1    1    1      Li   3   --   1.47828192E+02  2.94502497E+00  1.38303289E+00  2.90301904E+00
  2    2    2      Li   3   --   1.42238062E+02  2.95523819E+00  1.38806795E+00  2.91199843E+00
  3    3    3      Na   11  --   1.65116823E+02  1.08124746E+01  1.14571957E+00  6.84364548E+00
  4    4    4      Na   11  --   1.57371297E+02  1.08853419E+01  1.17295129E+00  6.86277298E+00
  5    5    5      Na   11  --   1.64776909E+02  1.08785194E+01  1.08997218E+00  6.83897920E+00
  6    6    6      Na   11  --   1.65820370E+02  1.08387518E+01  1.11017583E+00  6.83754520E+00
  7    7    7      Na   11  --   1.60835163E+02  1.10774330E+01  1.08788316E+00  6.84238448E+00
  8    8    8      Na   11  --   1.64967915E+02  1.07755514E+01  1.09678555E+00  6.83794980E+00
  9    9    9      Cu   29  --   1.45884188E+02  2.88355289E+01 -2.98028350E-01  1.09096345E+01
  10   10   10     Cu   29  --   1.43854597E+02  2.77712556E+01 -3.71023313E-01  1.08978896E+01
  11   11   11     Cu   29  --   1.37294773E+02  2.78386778E+01 -3.82357147E-01  1.08897699E+01
  12   12   12     Cu   29  --   1.31857140E+02  2.91429955E+01 -2.64153801E-01  1.09070768E+01
  13   13   13     Cu   29  --   1.43951503E+02  2.77764790E+01 -3.25010839E-01  1.09083821E+01
  14   14   14     Cu   29  --   1.31864802E+02  2.80698013E+01 -2.79986682E-01  1.09063222E+01
  15   15   15     Ga   31  --   2.00887122E+02  3.63038675E+01  6.38025539E-01  1.28636530E+01
  16   16   16     Ga   31  --   2.00232766E+02  3.04758409E+01  7.10386967E-01  1.28666270E+01
  17   17   17     Ga   31  --   2.02127135E+02  3.07894156E+01  7.44347732E-01  1.28838415E+01
  18   18   18     Ga   31  --   2.09146539E+02  2.98651049E+01  6.72297793E-01  1.28360276E+01
  19   19   19     Ag   47  --   1.93023703E+02  4.69712997E+01 -3.90904479E-01  1.88490565E+01
  20   20   20     Ag   47  --   1.91932023E+02  4.67274884E+01 -3.32513373E-01  1.88623054E+01
  21   21   21     Ag   47  --   1.67351364E+02  5.25603926E+01 -1.63006745E-01  1.88420289E+01
  22   22   22     Ag   47  --   1.92566657E+02  4.60727275E+01 -3.39615710E-01  1.88568087E+01
  23   23   23     Ag   47  --   1.91317954E+02  4.54346473E+01 -4.43393102E-01  1.88414770E+01
  24   24   24     Ag   47  --   1.68380570E+02  4.59598729E+01 -1.26308425E-01  1.88375324E+01
  25   25   25     I    53  --   2.41535555E+02  5.13858042E+01  2.89685192E-01  7.08771087E+00
  26   26   26     I    53  --   2.78903920E+02  5.17341559E+01 -5.89619778E-01  7.16944415E+00
  27   27   27     I    53  --   2.45024168E+02  5.15135007E+01  2.63822366E-01  7.09634153E+00
  28   28   28     I    53  --   2.56760601E+02  6.06038022E+01 -1.06555460E-01  7.10180305E+00
  29   29   29     I    53  --   2.55951503E+02  5.15446619E+01 -7.88562798E-02  7.11992703E+00
  30   30   30     I    53  --   2.55444806E+02  5.18291472E+01 -8.10780775E-02  7.10925469E+00
  31   31   31     I    53  --   2.63979577E+02  5.20120320E+01 -9.29193125E-01  7.15044842E+00
  32   32   32     I    53  --   2.42006291E+02  5.14010431E+01  2.09733842E-01  7.09426720E+00
  33   33   33     I    53  --   2.67283336E+02  5.17799941E+01 -9.36970762E-01  7.16240112E+00
  34   34   34     I    53  --   2.49244110E+02  5.17093341E+01 -5.07337002E-01  7.14077487E+00
  35   35   35     I    53  --   2.61686216E+02  5.15392791E+01 -8.76980882E-01  7.15263940E+00
  36   36   36     I    53  --   2.57383801E+02  1.37542559E+02 -2.82793875E-01  7.15536853E+00
  37   37   37     I    53  --   2.42356549E+02  5.16021610E+01  2.80160902E-01  7.08674404E+00
  38   38   38     I    53  --   2.72741678E+02  5.14779133E+01 -5.98582030E-01  7.16774858E+00
  39   39   39     I    53  --   2.54846581E+02  5.13597802E+01 -6.65652878E-02  7.13039296E+00
  40   40   40     I    53  --   2.66530110E+02  5.13781682E+01 -3.97163092E-01  7.13697759E+00
  41   41   41     I    53  --   2.66538740E+02  5.14537858E+01 -4.28197837E-01  7.13302491E+00
  42   42   42     I    53  --   2.65704823E+02  5.18222056E+01 -4.23495784E-01  7.12163285E+00
  43   43   43     I    53  --   2.63899033E+02  5.16973735E+01 -9.29306940E-01  7.15001309E+00
  44   44   44     I    53  --   2.37666060E+02  5.14980688E+01  2.29203811E-01  7.09084875E+00
  45   45   45     I    53  --   2.67326386E+02  5.19154212E+01 -9.35589432E-01  7.16024560E+00
  46   46   46     I    53  --   2.48640136E+02  5.80276793E+01 -5.49640218E-01  7.14172467E+00
  47   47   47     I    53  --   2.61895565E+02  5.14671504E+01 -8.76706888E-01  7.15360633E+00
  48   48   48     I    53  --   2.55061418E+02  5.48069918E+01 -2.01317844E-01  7.14993291E+00
------------------------------------------------------------------------------------------------
  Sum                            1.01990385E+04  1.99486574E+03  1.12623613E-08  4.48000001E+02
```

critic2 took 39.1 s, reading the grids included, with 16 threads (AMD EPYC).

| Element | Valence | Mean N | Hirshfeld charge (e) | Bader charge (e) |
| --- | --- | --- | --- | --- |
| Na | 7 | 6.844 | +0.156 | +0.859 |
| Li | 3 | 2.907 | +0.093 | +0.885 |
| Ga | 13 | 12.863 | +0.137 | +0.538 |
| Cu | 11 | 10.903 | +0.097 | +0.382 |
| Ag | 19 | 18.848 | +0.152 | +0.333 |
| I | 7 | 7.132 | -0.132 | -0.557 |

The nominal charges are oxidation states that were assumed with the composition, and not calculated, so they need not be this structure's. Against them the mean Bader charges are Na +0.86 for +1 (86%), Li +0.88 for +1 (88%), Ga +0.54 for +1 (54%), Cu +0.38 for +1 (38%), Ag +0.33 for +1 (33%) and I -0.56 for -1 (56%).

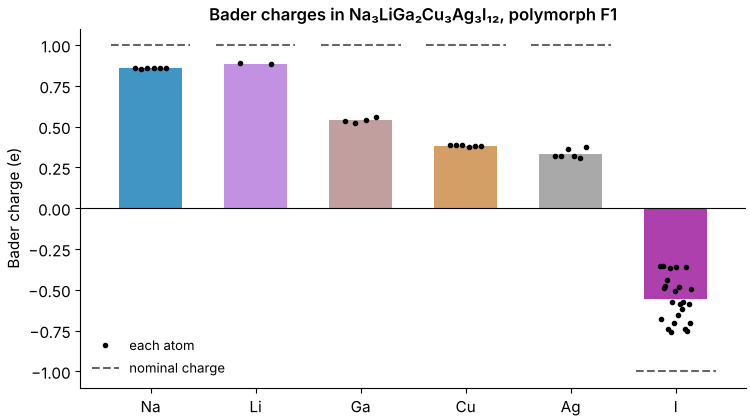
The Bader charge of each atom (dots) and each element's mean (bars), with the assumed nominal charges (dashed).

Neighbours are pairs with no third atom in the sphere that they span, and within 1.2 times either atom's nearest distance, with each distance scaled by the two covalent radii. A contact with under a fifth of the density of the densest one between the same elements is left out, as is one whose line dips twice. Along each pair's straight line the density of all electrons was interpolated, and its least value found. That lies close to the bond critical point of an unbent bond. It is low where closed shells touch, and higher where electrons are shared. Its place divides the distance into two radii.

| Pair | Distance (Å) | In the cell | Least density (e/Å³) | First radius (Å) | Second radius (Å) |
| --- | --- | --- | --- | --- | --- |
| Cu4–I12 | 2.593 | 1 | 0.372 | 1.11 | 1.48 |
| Cu6–I24 | 2.595 | 1 | 0.370 | 1.12 | 1.48 |
| Cu5–I15 | 2.607 | 1 | 0.364 | 1.12 | 1.49 |
| Cu2–I4 | 2.608 | 1 | 0.363 | 1.12 | 1.49 |
| Cu2–I5 | 2.612 | 1 | 0.360 | 1.12 | 1.49 |
| Cu2–I17 | 2.615 | 1 | 0.357 | 1.12 | 1.49 |
| Cu3–I2 | 2.616 | 1 | 0.356 | 1.12 | 1.49 |
| Cu5–I1 | 2.619 | 1 | 0.357 | 1.13 | 1.49 |
| Cu1–I3 | 2.623 | 1 | 0.355 | 1.13 | 1.50 |
| Cu5–I13 | 2.623 | 1 | 0.354 | 1.13 | 1.50 |
| Cu1–I13 | 2.627 | 1 | 0.352 | 1.13 | 1.50 |
| Cu2–I3 | 2.627 | 1 | 0.350 | 1.13 | 1.50 |
| Cu3–I6 | 2.629 | 1 | 0.350 | 1.13 | 1.50 |
| Cu1–I1 | 2.630 | 1 | 0.350 | 1.13 | 1.50 |
| Cu5–I20 | 2.631 | 1 | 0.348 | 1.13 | 1.50 |
| Cu3–I18 | 2.636 | 1 | 0.345 | 1.13 | 1.50 |
| Cu1–I8 | 2.637 | 1 | 0.343 | 1.13 | 1.50 |
| Cu6–I8 | 2.640 | 1 | 0.344 | 1.14 | 1.50 |
| Cu4–I8 | 2.648 | 1 | 0.339 | 1.14 | 1.51 |
| Cu6–I20 | 2.651 | 1 | 0.337 | 1.14 | 1.51 |
| Cu4–I20 | 2.653 | 1 | 0.336 | 1.14 | 1.51 |
| Cu4–I1 | 2.658 | 1 | 0.333 | 1.14 | 1.52 |
| Cu6–I13 | 2.663 | 1 | 0.330 | 1.15 | 1.52 |
| Cu3–I4 | 2.692 | 1 | 0.309 | 1.16 | 1.53 |
| Ag5–I16 | 2.743 | 1 | 0.356 | 1.29 | 1.45 |
| Ag1–I4 | 2.791 | 1 | 0.328 | 1.28 | 1.51 |
| Ag2–I1 | 2.813 | 1 | 0.316 | 1.29 | 1.52 |
| Ag1–I5 | 2.814 | 1 | 0.313 | 1.29 | 1.52 |
| Ag4–I13 | 2.820 | 1 | 0.312 | 1.30 | 1.52 |
| Ag1–I6 | 2.825 | 1 | 0.305 | 1.30 | 1.53 |
| Ag2–I3 | 2.827 | 1 | 0.307 | 1.30 | 1.53 |
| Ag5–I14 | 2.829 | 1 | 0.301 | 1.30 | 1.53 |
| Ag2–I15 | 2.831 | 1 | 0.304 | 1.30 | 1.53 |
| Ag4–I17 | 2.833 | 1 | 0.302 | 1.30 | 1.53 |
| Ag4–I3 | 2.835 | 1 | 0.303 | 1.30 | 1.53 |
| Ag2–I5 | 2.836 | 1 | 0.301 | 1.30 | 1.53 |
| Ag4–I15 | 2.840 | 1 | 0.299 | 1.31 | 1.53 |
| Ag1–I16 | 2.851 | 1 | 0.291 | 1.31 | 1.54 |
| Ag5–I18 | 2.871 | 1 | 0.282 | 1.32 | 1.55 |
| Ag5–I6 | 2.883 | 1 | 0.277 | 1.33 | 1.56 |
| Ag3–I24 | 2.963 | 1 | 0.235 | 1.36 | 1.60 |
| Ag3–I10 | 2.968 | 1 | 0.236 | 1.37 | 1.60 |
| Ag6–I10 | 2.978 | 1 | 0.230 | 1.37 | 1.61 |
| Ag6–I12 | 3.011 | 1 | 0.215 | 1.39 | 1.63 |
| Ag3–I22 | 3.021 | 1 | 0.214 | 1.39 | 1.63 |
| Ag6–I22 | 3.030 | 1 | 0.208 | 1.39 | 1.64 |
| Ag3–I20 | 3.137 | 1 | 0.176 | 1.44 | 1.69 |
| Ag6–I20 | 3.159 | 1 | 0.170 | 1.45 | 1.71 |
| Ag3–I8 | 3.180 | 1 | 0.164 | 1.46 | 1.72 |
| Ag6–I8 | 3.255 | 1 | 0.145 | 1.50 | 1.76 |
| Ag6–I24 | 3.314 | 1 | 0.132 | 1.52 | 1.79 |
| Cu6–Ag6 | 2.722 | 1 | 0.223 | 1.31 | 1.42 |
| Cu4–Ag3 | 2.728 | 1 | 0.220 | 1.31 | 1.42 |
| Ga2–Cu3 | 2.909 | 1 | 0.154 | 1.48 | 1.43 |
| Ga3–I12 | 3.107 | 1 | 0.181 | 1.37 | 1.74 |
| Ga3–I24 | 3.129 | 1 | 0.175 | 1.41 | 1.72 |
| Ga2–I14 | 3.146 | 1 | 0.166 | 1.42 | 1.73 |
| Ga2–I7 | 3.152 | 1 | 0.168 | 1.42 | 1.73 |
| Ga2–I19 | 3.159 | 1 | 0.166 | 1.42 | 1.74 |
| Ga1–I23 | 3.177 | 1 | 0.161 | 1.43 | 1.75 |
| Ga1–I11 | 3.181 | 1 | 0.160 | 1.43 | 1.75 |
| Ga3–I22 | 3.199 | 1 | 0.151 | 1.44 | 1.76 |
| Ga1–I19 | 3.205 | 1 | 0.153 | 1.44 | 1.76 |
| Ga1–I7 | 3.214 | 1 | 0.151 | 1.45 | 1.77 |
| Ga4–I21 | 3.224 | 1 | 0.146 | 1.45 | 1.77 |
| Ga1–I21 | 3.225 | 1 | 0.144 | 1.45 | 1.77 |
| Ga4–I23 | 3.232 | 1 | 0.143 | 1.45 | 1.78 |
| Ga4–I11 | 3.233 | 1 | 0.143 | 1.45 | 1.78 |
| Ga1–I9 | 3.251 | 1 | 0.139 | 1.46 | 1.79 |
| Ga4–I9 | 3.259 | 1 | 0.137 | 1.47 | 1.79 |
| Ga2–I6 | 3.269 | 1 | 0.136 | 1.47 | 1.80 |
| Ga3–I10 | 3.271 | 1 | 0.134 | 1.47 | 1.80 |
| Ga3–I11 | 3.278 | 1 | 0.136 | 1.48 | 1.80 |
| Ga3–I23 | 3.290 | 1 | 0.133 | 1.48 | 1.81 |
| Ga4–I22 | 3.295 | 1 | 0.130 | 1.48 | 1.81 |
| Ga2–I18 | 3.306 | 1 | 0.129 | 1.49 | 1.82 |
| Ga2–I2 | 3.320 | 1 | 0.126 | 1.49 | 1.83 |
| Ga4–I10 | 3.342 | 1 | 0.120 | 1.50 | 1.84 |
| Li2–I15 | 2.705 | 1 | 0.105 | 0.84 | 1.87 |
| Li1–I16 | 2.711 | 1 | 0.102 | 0.84 | 1.87 |
| Li2–I16 | 2.711 | 1 | 0.102 | 0.84 | 1.87 |
| Li2–I17 | 2.715 | 1 | 0.102 | 0.84 | 1.87 |
| Li2–I5 | 2.720 | 1 | 0.102 | 0.84 | 1.88 |
| Li1–I18 | 2.727 | 1 | 0.099 | 0.85 | 1.88 |
| Li1–I17 | 2.743 | 1 | 0.097 | 0.85 | 1.89 |
| Li1–I4 | 2.756 | 1 | 0.095 | 0.85 | 1.90 |
| Na1–I2 | 3.090 | 1 | 0.077 | 1.17 | 1.92 |
| Na2–I10 | 3.114 | 1 | 0.073 | 1.18 | 1.93 |
| Na3–I14 | 3.117 | 1 | 0.074 | 1.18 | 1.93 |
| Na5–I21 | 3.121 | 1 | 0.073 | 1.19 | 1.94 |
| Na2–I12 | 3.126 | 1 | 0.073 | 1.16 | 1.97 |
| Na4–I23 | 3.127 | 1 | 0.072 | 1.19 | 1.94 |
| Na6–I14 | 3.127 | 1 | 0.072 | 1.19 | 1.94 |
| Na5–I9 | 3.130 | 1 | 0.071 | 1.19 | 1.94 |
| Na4–I11 | 3.133 | 1 | 0.071 | 1.19 | 1.94 |
| Na2–I24 | 3.134 | 1 | 0.072 | 1.16 | 1.97 |
| Na2–I22 | 3.147 | 1 | 0.069 | 1.20 | 1.95 |
| Na6–I7 | 3.173 | 1 | 0.065 | 1.21 | 1.97 |
| Na1–I19 | 3.176 | 1 | 0.064 | 1.18 | 2.00 |
| Na3–I19 | 3.178 | 1 | 0.064 | 1.18 | 2.00 |
| Na1–I14 | 3.181 | 1 | 0.066 | 1.18 | 2.00 |
| Na3–I7 | 3.188 | 1 | 0.062 | 1.18 | 2.01 |
| Na2–I11 | 3.195 | 1 | 0.062 | 1.18 | 2.01 |
| Na5–I11 | 3.195 | 1 | 0.062 | 1.18 | 2.01 |
| Na6–I19 | 3.195 | 1 | 0.062 | 1.18 | 2.01 |
| Na1–I7 | 3.196 | 1 | 0.062 | 1.18 | 2.01 |
| Na5–I23 | 3.196 | 1 | 0.062 | 1.18 | 2.01 |
| Na6–I9 | 3.196 | 1 | 0.062 | 1.18 | 2.01 |
| Na3–I2 | 3.200 | 1 | 0.063 | 1.18 | 2.02 |
| Na3–I9 | 3.201 | 1 | 0.062 | 1.18 | 2.02 |
| Na5–I19 | 3.203 | 1 | 0.060 | 1.19 | 2.02 |
| Na2–I23 | 3.204 | 1 | 0.061 | 1.19 | 2.02 |
| Na6–I2 | 3.205 | 1 | 0.062 | 1.19 | 2.02 |
| Na5–I7 | 3.208 | 1 | 0.060 | 1.19 | 2.02 |
| Na4–I9 | 3.214 | 1 | 0.060 | 1.19 | 2.02 |
| Na4–I21 | 3.224 | 1 | 0.059 | 1.19 | 2.03 |
| Na1–I6 | 3.268 | 1 | 0.054 | 1.21 | 2.06 |
| Na4–I22 | 3.269 | 1 | 0.053 | 1.21 | 2.06 |
| Na6–I21 | 3.275 | 1 | 0.052 | 1.21 | 2.06 |
| Na3–I21 | 3.276 | 1 | 0.053 | 1.21 | 2.06 |
| Na1–I18 | 3.289 | 1 | 0.052 | 1.22 | 2.07 |
| Na4–I10 | 3.303 | 1 | 0.049 | 1.22 | 2.08 |
| Na1–Ag5 | 3.309 | 1 | 0.041 | 1.29 | 2.02 |

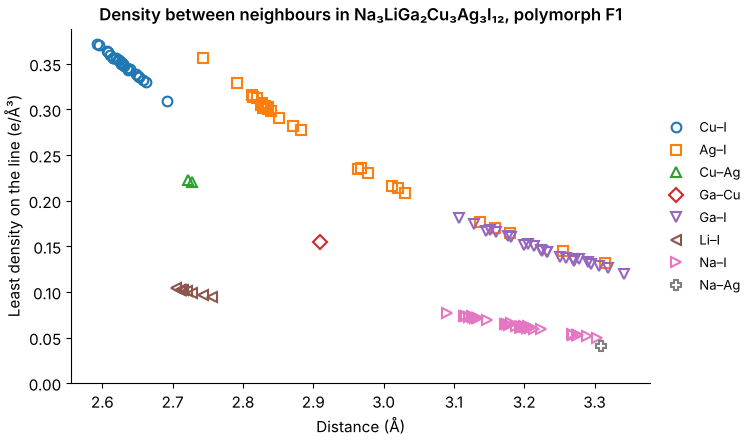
The least electron density on the straight line between each pair of neighbours, against their distance.

This is the density in e/Å³ along the densest contact of each pair of elements, against the share of the way from the first atom to the second.

| Share | Cu–I, 2.59 Å | Ag–I, 2.74 Å | Cu–Ag, 2.72 Å | Ga–Cu, 2.91 Å | Ga–I, 3.11 Å | Li–I, 2.71 Å | Na–I, 3.09 Å | Na–Ag, 3.31 Å |
| --- | --- | --- | --- | --- | --- | --- | --- | --- |
| 0.15 | 20.3 | 16.3 | 17 | 13.4 | 10.1 | 1.35 | 4.68 | 3.61 |
| 0.20 | 6.91 | 8.63 | 5.53 | 3.5 | 2.52 | 0.401 | 1.39 | 0.985 |
| 0.25 | 2.42 | 3.7 | 1.95 | 1.18 | 0.863 | 0.153 | 0.429 | 0.284 |
| 0.30 | 1.01 | 1.58 | 0.838 | 0.544 | 0.417 | 0.105 | 0.154 | 0.0964 |
| 0.35 | 0.542 | 0.756 | 0.446 | 0.324 | 0.258 | 0.118 | 0.0834 | 0.0482 |
| 0.40 | 0.393 | 0.449 | 0.288 | 0.223 | 0.196 | 0.156 | 0.0807 | 0.0412 |
| 0.45 | 0.375 | 0.36 | 0.231 | 0.174 | 0.181 | 0.217 | 0.108 | 0.0483 |
| 0.50 | 0.425 | 0.373 | 0.227 | 0.155 | 0.205 | 0.306 | 0.161 | 0.065 |
| 0.55 | 0.527 | 0.453 | 0.277 | 0.165 | 0.269 | 0.432 | 0.245 | 0.0967 |
| 0.60 | 0.695 | 0.598 | 0.423 | 0.21 | 0.384 | 0.613 | 0.376 | 0.159 |
| 0.65 | 0.973 | 0.835 | 0.783 | 0.323 | 0.572 | 0.88 | 0.575 | 0.293 |
| 0.70 | 1.58 | 1.29 | 1.66 | 0.612 | 0.882 | 1.38 | 0.895 | 0.629 |
| 0.75 | 3.49 | 2.67 | 3.84 | 1.42 | 1.58 | 2.87 | 1.62 | 1.56 |
| 0.80 | 10.2 | 7.89 | 8.77 | 4.11 | 4.3 | 8.43 | 4.42 | 4.31 |
| 0.85 | 27.9 | 24.1 | 16.3 | 13.6 | 15.9 | 25.1 | 16.2 | 11.2 |

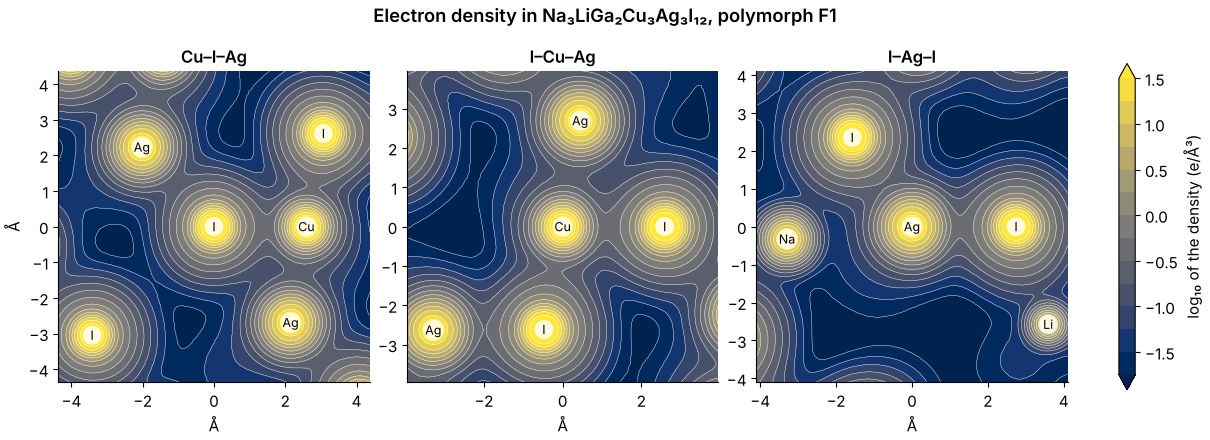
The density of all electrons in planes through Cu–I–Ag, I–Cu–Ag and I–Ag–I, with contours a quarter of a decade apart. Atoms within 0.35 Å of a plane are labelled.

The electron localisation function, ELF, is near 1 where electrons pair, 0.5 in a uniform gas, and near 0 between closed shells. It was found from the smooth valence orbitals on a grid of 48×48×162 points, so it is only qualitative near a nucleus, and means nothing inside the cores. These are its values along the same lines.

| Share | Cu–I | Ag–I | Cu–Ag | Ga–Cu | Ga–I | Li–I | Na–I | Na–Ag |
| --- | --- | --- | --- | --- | --- | --- | --- | --- |
| 0.25 | 0.16 | 0.55 | 0.22 | 0.23 | 0.23 | 0.00 | 0.25 | 0.21 |
| 0.30 | 0.17 | 0.39 | 0.23 | 0.25 | 0.23 | 0.03 | 0.06 | 0.04 |
| 0.35 | 0.14 | 0.23 | 0.21 | 0.30 | 0.28 | 0.19 | 0.02 | 0.01 |
| 0.40 | 0.17 | 0.15 | 0.20 | 0.37 | 0.30 | 0.62 | 0.08 | 0.02 |
| 0.45 | 0.34 | 0.20 | 0.18 | 0.31 | 0.32 | 0.85 | 0.40 | 0.06 |
| 0.50 | 0.58 | 0.40 | 0.15 | 0.21 | 0.46 | 0.89 | 0.73 | 0.12 |
| 0.55 | 0.76 | 0.67 | 0.16 | 0.18 | 0.67 | 0.91 | 0.84 | 0.16 |
| 0.60 | 0.84 | 0.82 | 0.20 | 0.19 | 0.81 | 0.91 | 0.88 | 0.19 |
| 0.65 | 0.85 | 0.86 | 0.30 | 0.19 | 0.87 | 0.91 | 0.89 | 0.23 |
| 0.70 | 0.84 | 0.86 | 0.44 | 0.22 | 0.88 | 0.90 | 0.89 | 0.31 |
| 0.75 | 0.80 | 0.83 | 0.56 | 0.23 | 0.87 | 0.86 | 0.87 | 0.44 |

| Pair | Mean ELF where the density is least |
| --- | --- |
| Cu–I | 0.25 |
| Ag–I | 0.18 |
| Cu–Ag | 0.16 |
| Ga–Cu | 0.20 |
| Ga–I | 0.25 |
| Li–I | 0.03 |
| Na–I | 0.02 |
| Na–Ag | 0.02 |

Its maxima above 0.6 that lie over 0.45 Å from every nucleus mark bonding pairs, lone pairs, or the closed outer shell of an anion or a cation. One this close to a heavy atom can lie inside its core. In a void with almost no density the function is unreliable. Those over 0.5 Å beyond the nearest atom's covalent radius aren't listed. This is the highest beside each site.

| Nearest site | ELF | Fractional position | Distance (Å) | Next nearest | Its distance (Å) |
| --- | --- | --- | --- | --- | --- |
| I4 | 0.92 | 0.542 0.812 0.210 | 1.15 | Li1 | 1.63 |
| I5 | 0.91 | 0.542 0.354 0.302 | 1.04 | Li2 | 1.69 |
| I15 | 0.91 | 0.854 0.333 0.352 | 1.08 | Li2 | 1.63 |
| I17 | 0.91 | 0.854 0.042 0.296 | 1.07 | Li2 | 1.65 |
| I16 | 0.91 | 0.854 0.562 0.222 | 1.10 | Li1 | 1.62 |
| I8 | 0.91 | 0.354 0.854 0.556 | 0.91 | Ag3 | 2.78 |
| I24 | 0.91 | 0.792 0.979 0.636 | 0.96 | Na2 | 2.20 |
| I12 | 0.91 | 0.479 0.292 0.636 | 0.98 | Na2 | 2.19 |
| I20 | 0.91 | 0.854 0.354 0.562 | 0.93 | Ag3 | 2.72 |
| I18 | 0.91 | 0.854 0.854 0.167 | 1.05 | Li1 | 1.68 |
| I6 | 0.91 | 0.396 0.333 0.099 | 1.01 | Na1 | 2.46 |
| I2 | 0.90 | 0.271 0.979 0.031 | 1.05 | Na3 | 2.24 |
| I14 | 0.90 | 0.771 0.479 0.025 | 1.02 | Na6 | 2.18 |
| I10 | 0.90 | 0.458 0.979 0.698 | 0.96 | Na2 | 2.16 |
| I11 | 0.90 | 0.292 0.479 0.809 | 1.04 | Na5 | 2.18 |
| I23 | 0.90 | 0.958 0.792 0.809 | 0.99 | Na5 | 2.24 |
| I19 | 0.90 | 0.958 0.792 0.932 | 1.01 | Na5 | 2.20 |
| I22 | 0.90 | 0.812 0.312 0.698 | 0.93 | Na2 | 2.21 |
| I7 | 0.90 | 0.292 0.458 0.932 | 1.01 | Na5 | 2.21 |
| I21 | 0.89 | 0.792 0.479 0.895 | 1.01 | Na6 | 2.29 |
| I9 | 0.89 | 0.312 0.958 0.846 | 0.99 | Na4 | 2.23 |
| I1 | 0.89 | 0.354 0.375 0.494 | 0.93 | Cu4 | 1.74 |
| I13 | 0.89 | 0.875 0.854 0.494 | 0.94 | Cu6 | 1.74 |
| I3 | 0.89 | 0.500 0.812 0.377 | 0.91 | Ag4 | 1.98 |
| Ag4 | 0.62 | 0.792 0.708 0.383 | 0.51 | I15 | 2.33 |
| Ag2 | 0.62 | 0.292 0.292 0.401 | 0.52 | I1 | 2.30 |
| Ag6 | 0.62 | 0.667 0.604 0.636 | 0.50 | I22 | 2.54 |
| Ag3 | 0.62 | 0.083 0.167 0.605 | 0.53 | Cu4 | 2.54 |
| Ag1 | 0.62 | 0.312 0.271 0.235 | 0.54 | I5 | 2.28 |
| Ag5 | 0.62 | 0.833 0.292 0.123 | 0.52 | I14 | 2.36 |

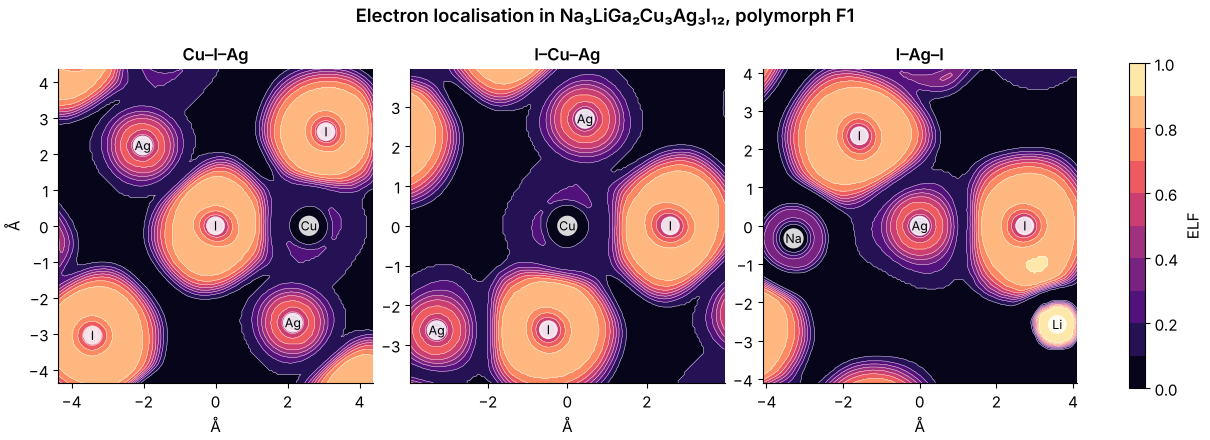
The electron localisation function of the valence electrons in planes through Cu–I–Ag, I–Cu–Ag and I–Ag–I. Atoms within 0.35 Å of a plane are labelled, and values inside their cores mean nothing. Any specks or ragged edges where the density is low are numerical noise.

VASP averages an electron's electrostatic energy in the smooth density over a small sphere round each nucleus. Between atoms of one element, a lower energy tends to bind the core electrons more tightly. It isn't a core level, which also feels exchange and correlation, and the true shape of the atom's own shells inside its sphere. So calculated core levels can split by more or less. These are VASP's values in eV, with the atoms in order of atomic number.

```
 average (electrostatic) potential at core
       1 -43.1974       2 -43.0528       3 -51.3219       4 -51.1474       5 -51.2535
       6 -51.3952       7 -51.2711       8 -51.2674       9 -60.5506      10 -60.4733
      11 -60.5954      12 -60.8231      13 -60.5327      14 -60.8454      15-117.5448
      16-117.5796      17-117.4683      18-117.8148      19 -95.7845      20 -95.7879
      21 -95.8190      22 -95.7921      23 -95.8323      24 -95.8095      25 -98.1981
      26 -97.4781      27 -98.1223      28 -98.0213      29 -97.9389      30 -97.9214
      31 -97.6133      32 -98.1707      33 -97.5999      34 -97.7957      35 -97.6261
      36 -97.6203      37 -98.2104      38 -97.5115      39 -97.8968      40 -97.8224
      41 -97.8562      42 -97.8384      43 -97.6180      44 -98.1862      45 -97.5787
      46 -97.7885      47 -97.6200      48 -97.6745
```

| Site | Energy at the core (eV) | Below the element's mean (eV) | Madelung potential of the Bader charges (V) | Of the nominal charges (V) |
| --- | --- | --- | --- | --- |
| Na1 | -51.322 | +0.05 | -5.63 | -7.48 |
| Na2 | -51.147 | -0.13 | -5.78 | -7.55 |
| Na3 | -51.254 | -0.02 | -5.50 | -7.67 |
| Na4 | -51.395 | +0.12 | -5.38 | -7.22 |
| Na5 | -51.271 | 0.00 | -5.56 | -7.55 |
| Na6 | -51.267 | -0.01 | -5.55 | -7.66 |
| Li1 | -43.197 | +0.07 | -6.87 | -9.03 |
| Li2 | -43.053 | -0.07 | -6.89 | -9.17 |
| Ga1 | -117.545 | -0.06 | -3.73 | -7.39 |
| Ga2 | -117.580 | -0.02 | -3.69 | -7.00 |
| Ga3 | -117.468 | -0.13 | -4.05 | -7.24 |
| Ga4 | -117.815 | +0.21 | -3.75 | -6.90 |
| Cu1 | -60.551 | -0.09 | -4.41 | -9.76 |
| Cu2 | -60.473 | -0.16 | -4.53 | -9.89 |
| Cu3 | -60.595 | -0.04 | -4.20 | -8.81 |
| Cu4 | -60.823 | +0.19 | -4.08 | -8.55 |
| Cu5 | -60.533 | -0.10 | -4.42 | -9.77 |
| Cu6 | -60.845 | +0.21 | -4.06 | -8.53 |
| Ag1 | -95.784 | -0.02 | -3.56 | -8.57 |
| Ag2 | -95.788 | -0.02 | -3.60 | -8.60 |
| Ag3 | -95.819 | +0.01 | -3.37 | -7.24 |
| Ag4 | -95.792 | -0.01 | -3.61 | -8.60 |
| Ag5 | -95.832 | +0.03 | -3.15 | -8.09 |
| Ag6 | -95.809 | +0.01 | -3.43 | -7.10 |
| I1 | -98.198 | +0.38 | +2.20 | +8.19 |
| I2 | -97.478 | -0.34 | +5.69 | +7.96 |
| I3 | -98.122 | +0.30 | +2.28 | +8.14 |
| I4 | -98.021 | +0.20 | +3.78 | +8.26 |
| I5 | -97.939 | +0.12 | +3.62 | +8.05 |
| I6 | -97.921 | +0.10 | +3.38 | +8.36 |
| I7 | -97.613 | -0.21 | +6.85 | +8.20 |
| I8 | -98.171 | +0.35 | +2.45 | +8.71 |
| I9 | -97.600 | -0.22 | +7.00 | +8.30 |
| I10 | -97.796 | -0.03 | +4.96 | +8.69 |
| I11 | -97.626 | -0.20 | +6.40 | +8.48 |
| I12 | -97.620 | -0.20 | +3.59 | +8.06 |
| I13 | -98.210 | +0.39 | +2.21 | +8.22 |
| I14 | -97.511 | -0.31 | +5.52 | +7.92 |
| I15 | -97.897 | +0.08 | +3.47 | +7.96 |
| I16 | -97.822 | 0.00 | +4.81 | +8.13 |
| I17 | -97.856 | +0.04 | +5.06 | +8.17 |
| I18 | -97.838 | +0.02 | +4.78 | +8.45 |
| I19 | -97.618 | -0.20 | +6.85 | +8.23 |
| I20 | -98.186 | +0.37 | +2.36 | +8.69 |
| I21 | -97.579 | -0.24 | +6.82 | +8.14 |
| I22 | -97.788 | -0.03 | +5.01 | +8.61 |
| I23 | -97.620 | -0.20 | +6.40 | +8.48 |
| I24 | -97.674 | -0.15 | +3.58 | +8.17 |

The Madelung potentials are Ewald sums over point charges at the other nuclei. A higher one binds electrons more tightly, but it leaves out the atom's own charge and the shapes of its neighbours, so it need not follow small shifts. Their energy, E = ½ Σ qV, is -1.37 eV per atom with the Bader charges and -4.10 with the nominal ones.

## Thermal expansion and heat capacity of polymorph F1

The phonons here are calculated in the learned interatomic potential that was used for the structure search.

A harmonic crystal doesn't expand. A real one does because its frequencies change with strain, so that straining it can lower the phonons' free energy at the cost of some elastic energy. Two routes are taken. The first expands to first order about the static structure, which gives every direction. The second finds the least of the free energy over several volumes, which also gives the bulk modulus against temperature, but it keeps the static shape of the cell at each volume. Neither includes the change of frequency that the phonons' own amplitudes bring.

Polymorph F1's values are those of ordering F1-1432 (P1, 48 atoms) alone. It stands for 99% of the weight at 300 K, which is its own and that of any other orderings that weren't calculated and are assigned to it. It is periodic, so disorder among the sites isn't included.

### Polymorph F1

The ordering (P1, 48 atoms) was taken from DFT and relaxed again in the learned potential, since phonons need a structure at rest in the forces that are used. Its volume went from 31.486 to 31.529 Å³ per atom, a change of 0.1%, and the furthest that an atom moved within the cell was 0.264 Å. The conventional cell is then a = 7.749, b = 7.753 and c = 26.971 Å, with α = 89.1°, β = 89.1° and γ = 69.1°.

The force constants come from moving each of the 48 atoms of the primitive cell by ±0.02 Å along three axes, in a supercell of 1152 atoms whose shortest repeat is 36.7 Å. On a mesh of 10×10×2 wave vectors, which avoids Γ, the frequencies reach 9.70 THz and average 2.78 THz. The lowest is 0.10 THz, so none is imaginary.

The mesh's modes are spread as follows, per atom of the crystal. Each mode is divided among the elements by their shares of its kinetic energy.

| Frequency (THz) | All | I | Na | Ag | Cu | Ga | Li |
| --- | --- | --- | --- | --- | --- | --- | --- |
| 0.00 to 0.32 | 0.0063 | 0.0042 | 0.0002 | 0.0010 | 0.0005 | 0.0004 | 0.0000 |
| 0.32 to 0.65 | 0.0690 | 0.0398 | 0.0012 | 0.0199 | 0.0046 | 0.0032 | 0.0002 |
| 0.65 to 0.97 | 0.2810 | 0.1524 | 0.0039 | 0.0932 | 0.0200 | 0.0107 | 0.0008 |
| 0.97 to 1.29 | 0.3127 | 0.1904 | 0.0077 | 0.0554 | 0.0420 | 0.0156 | 0.0015 |
| 1.29 to 1.62 | 0.2854 | 0.1986 | 0.0098 | 0.0237 | 0.0347 | 0.0176 | 0.0010 |
| 1.62 to 1.94 | 0.2129 | 0.1563 | 0.0056 | 0.0150 | 0.0164 | 0.0193 | 0.0003 |
| 1.94 to 2.26 | 0.1758 | 0.1179 | 0.0028 | 0.0159 | 0.0069 | 0.0321 | 0.0002 |
| 2.26 to 2.59 | 0.1827 | 0.1059 | 0.0038 | 0.0257 | 0.0132 | 0.0340 | 0.0002 |
| 2.59 to 2.91 | 0.2129 | 0.1023 | 0.0084 | 0.0226 | 0.0182 | 0.0612 | 0.0003 |
| 2.91 to 3.23 | 0.1710 | 0.0832 | 0.0121 | 0.0204 | 0.0207 | 0.0344 | 0.0002 |
| 3.23 to 3.56 | 0.1944 | 0.0882 | 0.0433 | 0.0340 | 0.0238 | 0.0050 | 0.0001 |
| 3.56 to 3.88 | 0.2598 | 0.1085 | 0.0649 | 0.0289 | 0.0522 | 0.0053 | 0.0000 |
| 3.88 to 4.20 | 0.2515 | 0.1038 | 0.0377 | 0.0094 | 0.0973 | 0.0032 | 0.0000 |
| 4.20 to 4.53 | 0.1269 | 0.0319 | 0.0610 | 0.0084 | 0.0226 | 0.0030 | 0.0000 |
| 4.53 to 4.85 | 0.0713 | 0.0079 | 0.0586 | 0.0007 | 0.0016 | 0.0026 | 0.0000 |
| 4.85 to 5.17 | 0.0548 | 0.0036 | 0.0484 | 0.0005 | 0.0003 | 0.0021 | 0.0000 |
| 5.17 to 5.50 | 0.0067 | 0.0005 | 0.0057 | 0.0000 | 0.0000 | 0.0003 | 0.0000 |
| 8.41 to 8.73 | 0.0208 | 0.0010 | 0.0000 | 0.0000 | 0.0000 | 0.0000 | 0.0198 |
| 8.73 to 9.06 | 0.0208 | 0.0009 | 0.0000 | 0.0000 | 0.0000 | 0.0000 | 0.0199 |
| 9.06 to 9.38 | 0.0408 | 0.0014 | 0.0000 | 0.0000 | 0.0000 | 0.0000 | 0.0393 |
| 9.38 to 9.70 | 0.0425 | 0.0012 | 0.0000 | 0.0000 | 0.0000 | 0.0000 | 0.0412 |

#### Heat capacity and entropy

With x = hν/kT, a mode adds k·x²eˣ/(eˣ − 1)² to the heat capacity, k[x/(eˣ − 1) − ln(1 − e⁻ˣ)] to the entropy, and hν/2 + kT ln(1 − e⁻ˣ) to the free energy. These are averaged over the mesh, and given per atom. The mean square frequency is 11.03 THz², which corresponds to a Debye temperature of (h/k)·√(5⟨ν²⟩/3) = 206 K.

| T (K) | Free energy (meV) | Energy (meV) | Entropy (k) | Cv (k) | Cv (J/(g K)) |
| --- | --- | --- | --- | --- | --- |
| 0 | 17.23 | 17.23 | 0.0000 | 0.0000 | 0.0000 |
| 30 | 16.58 | 18.45 | 0.7240 | 1.1440 | 0.1014 |
| 40 | 15.79 | 19.61 | 1.1069 | 1.5224 | 0.1349 |
| 50 | 14.67 | 21.05 | 1.4800 | 1.8198 | 0.1612 |
| 75 | 10.56 | 25.53 | 2.3171 | 2.2877 | 0.2027 |
| 100 | 4.79 | 30.75 | 3.0122 | 2.5322 | 0.2243 |
| 125 | −2.34 | 36.37 | 3.5936 | 2.6723 | 0.2367 |
| 150 | −10.63 | 42.23 | 4.0891 | 2.7591 | 0.2444 |
| 200 | −30.06 | 54.35 | 4.8977 | 2.8555 | 0.2530 |
| 250 | −52.60 | 66.77 | 5.5407 | 2.9044 | 0.2573 |
| 300 | −77.65 | 79.35 | 6.0730 | 2.9323 | 0.2598 |
| 350 | −104.82 | 92.02 | 6.5264 | 2.9497 | 0.2613 |
| 400 | −133.81 | 104.76 | 6.9211 | 2.9611 | 0.2623 |
| 450 | −164.39 | 117.53 | 7.2703 | 2.9691 | 0.2630 |
| 500 | −196.41 | 130.34 | 7.5834 | 2.9748 | 0.2635 |
| 600 | −264.17 | 156.01 | 8.1265 | 2.9824 | 0.2642 |
| 700 | −336.23 | 181.73 | 8.5867 | 2.9869 | 0.2646 |
| 800 | −411.98 | 207.48 | 8.9857 | 2.9899 | 0.2649 |
| 900 | −490.96 | 233.26 | 9.3380 | 2.9920 | 0.2651 |
| 1000 | −572.81 | 259.05 | 9.6533 | 2.9935 | 0.2652 |

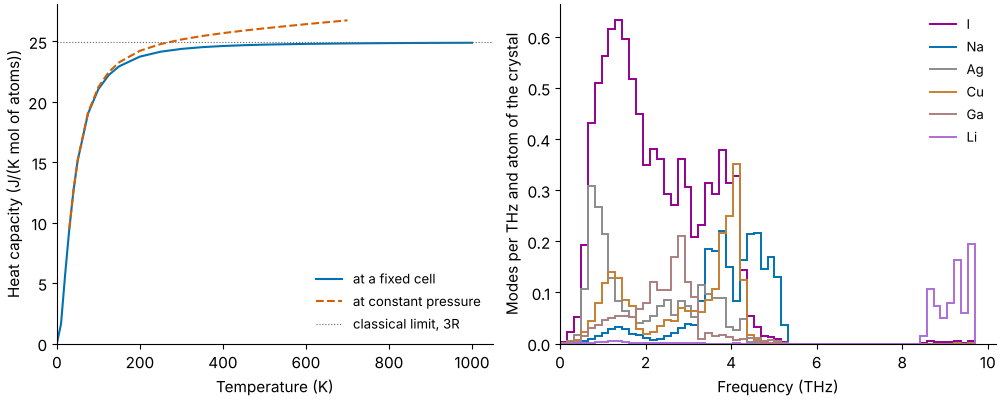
The lattice's heat capacity in F1 (left), and the density of the phonons from which it comes, divided among the elements by their shares of each mode's kinetic energy (right). The curve at constant pressure ends before the strain from warming passes 1.7% in the mean or 3% in one direction.

#### Stiffness

The cell was strained by ±0.6% in each of the six Voigt directions, with shears as engineering strains, and its atoms were relaxed each time. x, y and z are the Cartesian axes in which the conventional cell's unit vectors are a = (1.000, 0.000, 0.003), b = (0.357, 0.934, 0.003), c = (0.013, 0.009, 1.000). Stresses are in GPa, and positive in tension.

| Strain | xx | yy | zz | yz | xz | xy | Energy (meV/atom) | Largest shift (Å) |
| --- | --- | --- | --- | --- | --- | --- | --- | --- |
| +xx | 0.212 | 0.113 | 0.106 | −0.003 | −0.001 | 0.007 | 0.125 | 0.017 |
| −xx | −0.218 | −0.117 | −0.110 | 0.002 | 0.001 | −0.009 | 0.129 | 0.018 |
| +yy | 0.113 | 0.213 | 0.113 | 0.002 | −0.002 | −0.004 | 0.126 | 0.015 |
| −yy | −0.117 | −0.218 | −0.118 | −0.001 | 0.001 | 0.004 | 0.129 | 0.016 |
| +zz | 0.106 | 0.113 | 0.228 | 0.000 | 0.000 | −0.006 | 0.136 | 0.014 |
| −zz | −0.110 | −0.118 | −0.235 | 0.000 | −0.001 | 0.008 | 0.139 | 0.015 |
| +yz | −0.003 | 0.000 | 0.000 | 0.037 | 0.010 | 0.000 | 0.022 | 0.031 |
| −yz | 0.002 | −0.002 | 0.000 | −0.037 | −0.011 | 0.000 | 0.023 | 0.031 |
| +xz | −0.002 | −0.002 | 0.001 | 0.010 | 0.043 | −0.001 | 0.027 | 0.024 |
| −xz | 0.001 | 0.001 | 0.000 | −0.010 | −0.044 | 0.001 | 0.027 | 0.023 |
| +xy | 0.007 | −0.005 | −0.007 | 0.000 | −0.001 | 0.064 | 0.039 | 0.016 |
| −xy | −0.008 | 0.003 | 0.007 | 0.000 | 0.001 | −0.064 | 0.039 | 0.016 |

Each column of the stiffness is the difference between two such stresses over 0.012. So C₁₁ = (0.212 − (−0.218))/0.012 = 35.8 GPa. Making the matrix symmetric and giving it the relaxed structure's symmetry changes no entry by more than 0.1 GPa.

| C (GPa) | xx | yy | zz | yz | xz | xy |
| --- | --- | --- | --- | --- | --- | --- |
| xx | 35.8 | 19.1 | 18.0 | −0.4 | −0.2 | 1.3 |
| yy | 19.1 | 35.9 | 19.2 | 0.2 | −0.3 | −0.6 |
| zz | 18.0 | 19.2 | 38.6 | 0.0 | 0.1 | −1.2 |
| yz | −0.4 | 0.2 | 0.0 | 6.2 | 1.7 | 0.0 |
| xz | −0.2 | −0.3 | 0.1 | 1.7 | 7.2 | −0.2 |
| xy | 1.3 | −0.6 | −1.2 | 0.0 | −0.2 | 10.6 |

Its least eigenvalue is 4.9 GPa, so it resists every strain. Its inverse is the compliance S, and one over the sum of S's upper left nine entries is the static bulk modulus under even pressure, 24.8 GPa.

#### Grüneisen parameters

The force constants were calculated again in each of the twelve strained cells. A mode with eigenvector e and angular frequency ω then has γᵢ = −⟨e|∂D/∂εᵢ|e⟩/(2ω²) = −∂ln ω/∂εᵢ, where D is the dynamical matrix, and its volume parameter is the mean of γ along x, y and z. The optical modes at Γ are these. Modes within 0.005 THz share their mean. No separate long-range electric term is added to the phonons, so the splitting of longitudinal from transverse optical modes is missing at Γ and rough near it.

| Mode | THz | Mostly | γ xx | γ yy | γ zz | γ volume |
| --- | --- | --- | --- | --- | --- | --- |
| 4 | 0.30 | I 65% | 7.06 | 6.57 | 1.27 | 4.97 |
| 5 | 0.45 | I 66% | −0.17 | −0.13 | −1.54 | −0.61 |
| 6 | 0.48 | I 60% | 0.31 | 0.22 | 0.04 | 0.19 |
| 7 | 0.51 | I 66% | 0.14 | −0.26 | −0.82 | −0.31 |
| 8 | 0.60 | I 58% | −0.83 | 0.36 | 2.23 | 0.59 |
| 9 | 0.69 | Ag 51% | 1.81 | 1.90 | 0.74 | 1.48 |
| 10 | 0.74 | I 53% | −0.63 | −1.71 | −1.69 | −1.34 |
| 11 | 0.77 | I 60% | 0.10 | 0.00 | 0.52 | 0.21 |
| 12 | 0.79 | I 60% | −0.49 | −0.61 | −1.14 | −0.75 |
| 13 | 0.80 | I 61% | −1.11 | 0.04 | −0.98 | −0.68 |
| 14 | 0.83 | I 51% | −1.18 | −0.79 | −0.91 | −0.96 |
| 15 | 0.84 | I 54% | −0.82 | −1.54 | −1.37 | −1.24 |
| 16 | 0.87 | I 52% | −0.66 | −0.94 | −0.75 | −0.78 |
| 17 | 0.87 | I 52% | −1.37 | −1.03 | −1.24 | −1.21 |
| 18 | 0.92 | I 57% | −0.53 | −0.42 | −0.71 | −0.55 |
| 19 | 0.93 | I 62% | 0.19 | 0.51 | 0.92 | 0.54 |
| 20 | 0.97 | I 60% | −0.72 | −1.45 | −0.97 | −1.05 |
| 21 | 0.98 | I 52% | −0.11 | −0.16 | −0.37 | −0.21 |
| 22 | 1.00 | I 61% | −0.17 | −0.14 | −0.42 | −0.24 |
| 23 | 1.03 | I 61% | 0.02 | 0.13 | 0.61 | 0.25 |
| 24 | 1.07 | I 53% | −0.92 | −0.33 | −0.26 | −0.50 |
| 25 | 1.09 | I 60% | −0.37 | −0.75 | −0.11 | −0.41 |
| 26 | 1.13 | I 62% | 0.12 | 0.39 | 0.76 | 0.43 |
| 27 | 1.17 | I 53% | 0.00 | −0.04 | 0.71 | 0.22 |
| 28 | 1.20 | I 69% | −0.47 | 0.49 | 0.39 | 0.14 |
| 29 | 1.20 | I 58% | −0.47 | 0.49 | 0.39 | 0.14 |
| 30 | 1.21 | I 40% | 1.00 | 0.67 | 0.16 | 0.61 |
| 31 | 1.23 | I 62% | 0.51 | 0.41 | 0.71 | 0.55 |
| 32 | 1.24 | I 65% | 0.02 | 0.31 | 0.17 | 0.17 |
| 33 | 1.26 | I 69% | −0.08 | −0.38 | −0.07 | −0.18 |
| 34 | 1.26 | I 70% | −0.08 | −0.38 | −0.07 | −0.18 |
| 35 | 1.31 | I 59% | −0.05 | 0.34 | 0.24 | 0.18 |
| 36 | 1.34 | I 69% | 0.16 | 0.44 | 0.65 | 0.42 |
| 37 | 1.35 | I 62% | 0.40 | 0.79 | 1.11 | 0.77 |
| 38 | 1.39 | I 72% | 0.26 | 0.35 | 0.31 | 0.31 |
| 39 | 1.41 | I 63% | 0.14 | 0.80 | −0.06 | 0.29 |
| 40 | 1.45 | I 63% | 0.39 | 0.19 | 1.03 | 0.54 |
| 41 | 1.47 | I 74% | 0.51 | 1.25 | 2.34 | 1.37 |
| 42 | 1.52 | I 67% | 0.91 | 1.05 | 1.00 | 0.99 |
| 43 | 1.54 | I 70% | 0.39 | 0.60 | 0.95 | 0.65 |
| 44 | 1.56 | I 66% | 1.17 | 0.92 | 1.32 | 1.14 |
| 45 | 1.57 | I 75% | 1.03 | 0.98 | 1.19 | 1.07 |
| 46 | 1.61 | I 79% | 0.88 | 0.95 | 1.72 | 1.18 |
| 47 | 1.62 | I 60% | 1.13 | 0.98 | 1.43 | 1.18 |
| 48 | 1.66 | I 82% | 1.69 | 1.88 | 1.31 | 1.63 |
| 49 | 1.68 | I 78% | 1.80 | 1.77 | 1.05 | 1.54 |
| 50 | 1.70 | I 71% | 1.83 | 1.41 | 2.01 | 1.75 |
| 51 | 1.72 | I 67% | 1.19 | 1.55 | 1.72 | 1.48 |
| 52 | 1.76 | I 71% | 1.66 | 1.61 | 2.73 | 2.00 |
| 53 | 1.86 | I 75% | 1.28 | 1.47 | 1.81 | 1.52 |
| 54 | 1.86 | I 87% | 1.65 | 2.04 | 2.21 | 1.96 |
| 55 | 1.90 | I 72% | 3.09 | 1.56 | 0.51 | 1.72 |
| 56 | 1.95 | I 56% | 2.19 | 2.69 | 3.58 | 2.82 |
| 57 | 2.03 | I 49% | 2.77 | 2.69 | 2.97 | 2.81 |
| 58 | 2.05 | I 71% | 2.88 | 2.52 | 2.21 | 2.54 |
| 59 | 2.07 | I 75% | 2.14 | 1.97 | 2.37 | 2.16 |
| 60 | 2.09 | I 74% | 1.89 | 1.79 | 1.54 | 1.74 |
| 61 | 2.11 | I 63% | 3.61 | 2.16 | 2.53 | 2.76 |
| 62 | 2.20 | I 69% | 0.97 | 1.47 | 1.86 | 1.43 |
| 63 | 2.22 | I 85% | 3.23 | 1.72 | 1.11 | 2.02 |
| 64 | 2.25 | Ga 59% | 4.58 | 2.72 | 2.06 | 3.12 |
| 65 | 2.26 | I 71% | 2.58 | 2.18 | 2.05 | 2.27 |
| 66 | 2.31 | I 75% | 2.12 | 1.65 | 1.34 | 1.70 |
| 67 | 2.35 | I 76% | 2.35 | 1.88 | 2.12 | 2.12 |
| 68 | 2.41 | I 72% | 1.53 | 1.31 | 1.62 | 1.48 |
| 69 | 2.45 | I 45% | 1.63 | 2.39 | 3.59 | 2.54 |
| 70 | 2.46 | I 61% | 1.17 | 1.14 | 1.74 | 1.35 |
| 71 | 2.53 | Ga 42% | 1.78 | 2.39 | 4.03 | 2.73 |
| 72 | 2.54 | Ga 61% | 4.29 | 2.74 | 2.50 | 3.18 |
| 73 | 2.56 | I 62% | 1.52 | 1.63 | 1.88 | 1.68 |
| 74 | 2.57 | I 50% | 1.80 | 2.09 | 1.77 | 1.89 |
| 75 | 2.59 | I 48% | 1.89 | 1.75 | 1.78 | 1.81 |
| 76 | 2.60 | I 52% | 2.01 | 1.98 | 1.89 | 1.96 |
| 77 | 2.74 | Ga 51% | 2.24 | 2.60 | 2.91 | 2.58 |
| 78 | 2.79 | I 54% | 1.54 | 1.77 | 2.28 | 1.86 |
| 79 | 2.80 | Ga 48% | 2.35 | 2.19 | 2.75 | 2.43 |
| 80 | 2.82 | I 48% | 1.67 | 2.04 | 2.24 | 1.98 |
| 81 | 2.85 | I 46% | 1.70 | 2.05 | 1.92 | 1.89 |
| 82 | 2.87 | I 55% | 1.20 | 1.23 | 1.77 | 1.40 |
| 83 | 2.91 | I 49% | 1.53 | 2.16 | 2.76 | 2.15 |
| 84 | 2.94 | I 53% | 1.66 | 1.67 | 2.49 | 1.94 |
| 85 | 2.97 | Ga 45% | 1.48 | 1.86 | 2.75 | 2.03 |
| 86 | 3.00 | I 56% | 1.30 | 1.46 | 2.00 | 1.59 |
| 87 | 3.04 | I 65% | 1.30 | 1.61 | 2.57 | 1.83 |
| 88 | 3.11 | I 50% | 1.57 | 1.90 | 2.28 | 1.92 |
| 89 | 3.12 | I 32% | 1.60 | 2.12 | 2.48 | 2.07 |
| 90 | 3.17 | I 57% | 1.69 | 1.38 | 1.80 | 1.62 |
| 91 | 3.21 | I 51% | 1.97 | 1.69 | 2.10 | 1.92 |
| 92 | 3.23 | I 53% | 1.86 | 1.61 | 2.34 | 1.93 |
| 93 | 3.26 | I 47% | 1.81 | 2.13 | 1.92 | 1.95 |
| 94 | 3.28 | I 40% | 1.96 | 2.16 | 2.08 | 2.07 |
| 95 | 3.37 | Na 37% | 1.89 | 2.23 | 2.92 | 2.34 |
| 96 | 3.38 | I 49% | 1.55 | 2.26 | 3.61 | 2.47 |
| 97 | 3.38 | Na 81% | 1.55 | 2.26 | 3.61 | 2.47 |
| 98 | 3.46 | I 70% | 1.60 | 1.71 | 1.95 | 1.75 |
| 99 | 3.47 | Cu 50% | 3.09 | 3.35 | 1.91 | 2.78 |
| 100 | 3.48 | I 73% | 1.94 | 2.08 | 1.42 | 1.81 |
| 101 | 3.49 | I 47% | 1.74 | 2.13 | 2.68 | 2.18 |
| 102 | 3.50 | Na 52% | 1.84 | 2.18 | 3.39 | 2.47 |
| 103 | 3.55 | I 48% | 1.93 | 2.48 | 2.32 | 2.24 |
| 104 | 3.59 | I 53% | 1.61 | 2.29 | 2.21 | 2.03 |
| 105 | 3.64 | I 55% | 1.83 | 2.18 | 2.21 | 2.07 |
| 106 | 3.68 | I 54% | 1.89 | 2.20 | 2.08 | 2.06 |
| 107 | 3.69 | Na 52% | 1.83 | 2.10 | 3.14 | 2.36 |
| 108 | 3.70 | Na 45% | 1.83 | 2.10 | 3.14 | 2.36 |
| 109 | 3.77 | I 46% | 1.78 | 2.38 | 2.72 | 2.29 |
| 110 | 3.79 | I 55% | 1.88 | 2.24 | 2.22 | 2.11 |
| 111 | 3.84 | I 43% | 1.74 | 2.43 | 2.77 | 2.31 |
| 112 | 3.86 | I 53% | 2.42 | 2.45 | 1.58 | 2.15 |
| 113 | 3.89 | I 40% | 1.90 | 2.44 | 2.72 | 2.35 |
| 114 | 3.92 | I 54% | 1.85 | 2.08 | 2.39 | 2.11 |
| 115 | 3.94 | I 49% | 2.25 | 2.59 | 2.04 | 2.29 |
| 116 | 3.95 | Na 47% | 2.11 | 2.14 | 2.78 | 2.34 |
| 117 | 3.96 | Na 81% | 5.06 | 2.43 | 0.10 | 2.53 |
| 118 | 3.98 | Cu 49% | 2.53 | 2.80 | 1.92 | 2.42 |
| 119 | 4.00 | Cu 50% | 2.17 | 2.27 | 2.27 | 2.24 |
| 120 | 4.05 | Cu 49% | 2.15 | 2.60 | 2.15 | 2.30 |
| 121 | 4.07 | I 47% | 1.96 | 2.26 | 2.70 | 2.31 |
| 122 | 4.13 | Cu 49% | 2.08 | 2.00 | 1.64 | 1.91 |
| 123 | 4.15 | I 46% | 2.68 | 2.72 | 2.18 | 2.53 |
| 124 | 4.17 | Cu 47% | 1.55 | 1.77 | 1.99 | 1.77 |
| 125 | 4.20 | I 37% | 1.57 | 1.68 | 1.87 | 1.71 |
| 126 | 4.22 | I 38% | 2.16 | 2.23 | 2.27 | 2.22 |
| 127 | 4.26 | Na 76% | 0.93 | 2.05 | 3.30 | 2.10 |
| 128 | 4.28 | Cu 33% | 0.93 | 1.51 | 1.98 | 1.47 |
| 129 | 4.35 | Na 63% | 1.75 | 2.05 | 2.78 | 2.19 |
| 130 | 4.41 | Na 67% | 2.04 | 1.68 | 2.24 | 1.99 |
| 131 | 4.43 | Na 84% | 2.56 | 1.77 | 1.51 | 1.95 |
| 132 | 4.47 | Na 53% | 0.98 | 1.94 | 2.40 | 1.77 |
| 133 | 4.58 | Na 90% | 4.59 | 1.82 | −0.10 | 2.10 |
| 134 | 4.70 | Na 75% | 1.66 | 1.86 | 1.96 | 1.82 |
| 135 | 4.79 | Na 90% | 3.91 | 1.71 | 0.36 | 1.99 |
| 136 | 4.86 | Na 84% | 2.91 | 1.57 | 1.09 | 1.86 |
| 137 | 4.91 | Na 80% | 1.78 | 1.59 | 1.09 | 1.49 |
| 138 | 5.15 | Na 87% | 1.57 | 1.38 | 1.80 | 1.59 |
| 139 | 8.56 | Li 95% | 2.10 | 1.47 | 1.75 | 1.77 |
| 140 | 8.90 | Li 96% | 2.48 | 2.13 | 2.62 | 2.41 |
| 141 | 9.17 | Li 96% | 1.63 | 1.95 | 2.29 | 1.96 |
| 142 | 9.42 | Li 96% | 2.06 | 2.08 | 1.42 | 1.85 |
| 143 | 9.44 | Li 96% | 2.11 | 1.76 | 2.08 | 1.98 |
| 144 | 9.58 | Li 98% | 1.68 | 1.78 | 2.27 | 1.91 |

Over the whole mesh, with the branches numbered by frequency at each wave vector:

| Branch | Range (THz) | Mean γ | Its standard deviation | Heat capacity at 300 K (k) | Mostly |
| --- | --- | --- | --- | --- | --- |
| 1 | 0.10 to 0.64 | 0.05 | 1.05 | 0.989 | I 59% |
| 2 | 0.18 to 0.65 | −0.37 | 0.76 | 0.999 | I 57% |
| 3 | 0.27 to 0.70 | −0.48 | 0.91 | 0.999 | I 57% |
| 4 | 0.28 to 0.72 | −0.49 | 0.71 | 0.999 | I 55% |
| 5 | 0.41 to 0.74 | −0.57 | 0.68 | 0.999 | I 52% |
| 6 | 0.50 to 0.76 | −0.56 | 0.82 | 0.999 | I 53% |
| 7 | 0.56 to 0.77 | −0.72 | 0.76 | 0.999 | I 53% |
| 8 | 0.60 to 0.80 | −0.66 | 0.64 | 0.999 | I 52% |
| 9 | 0.69 to 0.82 | −0.61 | 0.62 | 0.999 | I 53% |
| 10 | 0.71 to 0.84 | −0.64 | 0.43 | 0.999 | I 54% |
| 11 | 0.75 to 0.86 | −0.65 | 0.30 | 0.999 | I 54% |
| 12 | 0.77 to 0.88 | −0.61 | 0.35 | 0.998 | I 55% |
| 13 | 0.79 to 0.91 | −0.57 | 0.26 | 0.998 | I 55% |
| 14 | 0.80 to 0.93 | −0.45 | 0.26 | 0.998 | I 56% |
| 15 | 0.84 to 0.96 | −0.47 | 0.30 | 0.998 | I 56% |
| 16 | 0.85 to 0.98 | −0.39 | 0.29 | 0.998 | I 57% |
| 17 | 0.87 to 1.01 | −0.35 | 0.38 | 0.998 | I 57% |
| 18 | 0.88 to 1.03 | −0.24 | 0.36 | 0.998 | I 57% |
| 19 | 0.94 to 1.05 | −0.25 | 0.43 | 0.998 | I 56% |
| 20 | 0.96 to 1.07 | −0.14 | 0.46 | 0.998 | I 57% |
| 21 | 0.98 to 1.10 | −0.08 | 0.31 | 0.998 | I 58% |
| 22 | 1.00 to 1.13 | −0.01 | 0.28 | 0.998 | I 60% |
| 23 | 1.03 to 1.15 | 0.05 | 0.27 | 0.997 | I 59% |
| 24 | 1.04 to 1.18 | 0.05 | 0.26 | 0.997 | I 60% |
| 25 | 1.06 to 1.20 | 0.10 | 0.29 | 0.997 | I 61% |
| 26 | 1.06 to 1.22 | 0.09 | 0.26 | 0.997 | I 61% |
| 27 | 1.08 to 1.24 | 0.20 | 0.27 | 0.997 | I 62% |
| 28 | 1.09 to 1.26 | 0.20 | 0.29 | 0.997 | I 63% |
| 29 | 1.11 to 1.28 | 0.21 | 0.28 | 0.997 | I 64% |
| 30 | 1.15 to 1.31 | 0.25 | 0.37 | 0.997 | I 64% |
| 31 | 1.17 to 1.33 | 0.34 | 0.32 | 0.997 | I 65% |
| 32 | 1.20 to 1.35 | 0.38 | 0.27 | 0.997 | I 65% |
| 33 | 1.22 to 1.37 | 0.42 | 0.31 | 0.996 | I 66% |
| 34 | 1.24 to 1.39 | 0.53 | 0.36 | 0.996 | I 67% |
| 35 | 1.26 to 1.42 | 0.59 | 0.36 | 0.996 | I 67% |
| 36 | 1.29 to 1.43 | 0.72 | 0.35 | 0.996 | I 68% |
| 37 | 1.32 to 1.45 | 0.74 | 0.29 | 0.996 | I 69% |
| 38 | 1.34 to 1.47 | 0.79 | 0.28 | 0.996 | I 69% |
| 39 | 1.36 to 1.49 | 0.85 | 0.31 | 0.996 | I 70% |
| 40 | 1.38 to 1.51 | 0.92 | 0.27 | 0.996 | I 71% |
| 41 | 1.40 to 1.53 | 1.11 | 0.21 | 0.995 | I 71% |
| 42 | 1.43 to 1.55 | 1.10 | 0.29 | 0.995 | I 70% |
| 43 | 1.46 to 1.58 | 1.31 | 0.31 | 0.995 | I 72% |
| 44 | 1.51 to 1.60 | 1.27 | 0.20 | 0.995 | I 72% |
| 45 | 1.54 to 1.63 | 1.44 | 0.20 | 0.995 | I 72% |
| 46 | 1.56 to 1.66 | 1.42 | 0.20 | 0.994 | I 72% |
| 47 | 1.60 to 1.69 | 1.40 | 0.24 | 0.994 | I 71% |
| 48 | 1.63 to 1.72 | 1.46 | 0.21 | 0.994 | I 71% |
| 49 | 1.65 to 1.74 | 1.55 | 0.27 | 0.994 | I 73% |
| 50 | 1.67 to 1.77 | 1.72 | 0.23 | 0.994 | I 73% |
| 51 | 1.70 to 1.80 | 1.77 | 0.22 | 0.994 | I 76% |
| 52 | 1.74 to 1.84 | 1.78 | 0.23 | 0.993 | I 75% |
| 53 | 1.77 to 1.89 | 1.87 | 0.27 | 0.993 | I 74% |
| 54 | 1.79 to 1.94 | 1.94 | 0.33 | 0.993 | I 74% |
| 55 | 1.84 to 1.96 | 2.01 | 0.29 | 0.992 | I 75% |
| 56 | 1.86 to 1.98 | 2.16 | 0.33 | 0.992 | I 71% |
| 57 | 1.89 to 2.04 | 2.08 | 0.32 | 0.992 | I 72% |
| 58 | 1.91 to 2.09 | 2.20 | 0.27 | 0.991 | I 71% |
| 59 | 1.95 to 2.12 | 2.13 | 0.27 | 0.991 | I 70% |
| 60 | 2.01 to 2.15 | 2.17 | 0.23 | 0.991 | I 69% |
| 61 | 2.04 to 2.18 | 2.28 | 0.21 | 0.990 | I 67% |
| 62 | 2.10 to 2.21 | 2.36 | 0.33 | 0.990 | I 64% |
| 63 | 2.13 to 2.24 | 2.15 | 0.27 | 0.990 | I 66% |
| 64 | 2.18 to 2.27 | 2.17 | 0.23 | 0.989 | I 65% |
| 65 | 2.22 to 2.30 | 2.17 | 0.23 | 0.989 | I 60% |
| 66 | 2.27 to 2.34 | 2.12 | 0.23 | 0.989 | I 63% |
| 67 | 2.29 to 2.40 | 2.14 | 0.23 | 0.988 | I 62% |
| 68 | 2.32 to 2.42 | 2.09 | 0.33 | 0.988 | I 62% |
| 69 | 2.35 to 2.44 | 1.79 | 0.23 | 0.988 | I 60% |
| 70 | 2.39 to 2.50 | 1.76 | 0.25 | 0.987 | I 59% |
| 71 | 2.45 to 2.54 | 2.03 | 0.23 | 0.987 | I 55% |
| 72 | 2.50 to 2.56 | 1.94 | 0.28 | 0.986 | I 55% |
| 73 | 2.55 to 2.59 | 2.25 | 0.18 | 0.986 | I 48% |
| 74 | 2.57 to 2.62 | 2.17 | 0.24 | 0.986 | I 50% |
| 75 | 2.59 to 2.68 | 2.19 | 0.29 | 0.985 | I 50% |
| 76 | 2.60 to 2.71 | 2.29 | 0.27 | 0.985 | I 48% |
| 77 | 2.68 to 2.76 | 2.28 | 0.33 | 0.984 | I 47% |
| 78 | 2.72 to 2.79 | 2.15 | 0.19 | 0.984 | I 47% |
| 79 | 2.74 to 2.82 | 2.28 | 0.20 | 0.984 | I 45% |
| 80 | 2.76 to 2.85 | 2.00 | 0.21 | 0.983 | I 48% |
| 81 | 2.78 to 2.88 | 2.02 | 0.22 | 0.983 | I 47% |
| 82 | 2.80 to 2.90 | 1.97 | 0.19 | 0.983 | I 47% |
| 83 | 2.84 to 2.93 | 1.88 | 0.18 | 0.982 | I 50% |
| 84 | 2.86 to 2.95 | 1.86 | 0.17 | 0.982 | I 49% |
| 85 | 2.92 to 2.99 | 1.82 | 0.23 | 0.982 | I 49% |
| 86 | 2.94 to 3.03 | 1.84 | 0.16 | 0.981 | I 48% |
| 87 | 2.97 to 3.05 | 1.79 | 0.13 | 0.981 | I 55% |
| 88 | 3.00 to 3.11 | 1.79 | 0.10 | 0.980 | I 52% |
| 89 | 3.02 to 3.13 | 1.84 | 0.13 | 0.980 | I 48% |
| 90 | 3.06 to 3.17 | 1.89 | 0.21 | 0.979 | I 46% |
| 91 | 3.12 to 3.22 | 1.85 | 0.19 | 0.979 | I 47% |
| 92 | 3.17 to 3.25 | 1.83 | 0.24 | 0.978 | I 45% |
| 93 | 3.24 to 3.33 | 1.80 | 0.16 | 0.977 | I 51% |
| 94 | 3.28 to 3.38 | 2.10 | 0.26 | 0.977 | I 47% |
| 95 | 3.30 to 3.40 | 2.18 | 0.35 | 0.976 | I 44% |
| 96 | 3.37 to 3.43 | 2.43 | 0.43 | 0.976 | I 37% |
| 97 | 3.38 to 3.45 | 2.49 | 0.38 | 0.975 | Na 40% |
| 98 | 3.43 to 3.49 | 2.28 | 0.37 | 0.975 | I 42% |
| 99 | 3.47 to 3.53 | 2.30 | 0.29 | 0.974 | I 51% |
| 100 | 3.48 to 3.55 | 2.29 | 0.22 | 0.974 | I 45% |
| 101 | 3.50 to 3.58 | 2.30 | 0.25 | 0.974 | I 49% |
| 102 | 3.51 to 3.60 | 2.44 | 0.35 | 0.973 | I 44% |
| 103 | 3.55 to 3.63 | 2.38 | 0.25 | 0.973 | I 45% |
| 104 | 3.59 to 3.65 | 2.21 | 0.23 | 0.972 | I 46% |
| 105 | 3.64 to 3.69 | 2.29 | 0.29 | 0.972 | I 41% |
| 106 | 3.67 to 3.71 | 2.15 | 0.15 | 0.971 | I 44% |
| 107 | 3.70 to 3.74 | 2.21 | 0.15 | 0.971 | I 38% |
| 108 | 3.70 to 3.78 | 2.21 | 0.16 | 0.971 | I 39% |
| 109 | 3.75 to 3.81 | 2.25 | 0.16 | 0.970 | I 40% |
| 110 | 3.77 to 3.82 | 2.17 | 0.14 | 0.970 | I 44% |
| 111 | 3.80 to 3.85 | 2.20 | 0.12 | 0.969 | I 42% |
| 112 | 3.82 to 3.88 | 2.24 | 0.15 | 0.969 | I 42% |
| 113 | 3.83 to 3.90 | 2.22 | 0.09 | 0.969 | I 42% |
| 114 | 3.85 to 3.92 | 2.33 | 0.16 | 0.968 | I 38% |
| 115 | 3.87 to 3.94 | 2.26 | 0.13 | 0.968 | I 39% |
| 116 | 3.89 to 3.97 | 2.28 | 0.11 | 0.968 | I 40% |
| 117 | 3.94 to 3.98 | 2.27 | 0.12 | 0.967 | I 41% |
| 118 | 3.96 to 4.01 | 2.28 | 0.13 | 0.967 | I 44% |
| 119 | 3.98 to 4.04 | 2.35 | 0.07 | 0.966 | I 46% |
| 120 | 3.99 to 4.07 | 2.25 | 0.06 | 0.966 | Cu 43% |
| 121 | 4.00 to 4.11 | 2.23 | 0.07 | 0.965 | Cu 44% |
| 122 | 4.05 to 4.14 | 2.23 | 0.11 | 0.965 | Cu 41% |
| 123 | 4.10 to 4.15 | 2.32 | 0.10 | 0.964 | Cu 45% |
| 124 | 4.14 to 4.17 | 2.18 | 0.22 | 0.964 | Cu 47% |
| 125 | 4.15 to 4.20 | 1.98 | 0.13 | 0.964 | Cu 44% |
| 126 | 4.17 to 4.23 | 1.94 | 0.11 | 0.963 | Cu 39% |
| 127 | 4.20 to 4.27 | 1.80 | 0.13 | 0.963 | I 33% |
| 128 | 4.22 to 4.30 | 1.69 | 0.14 | 0.962 | I 31% |
| 129 | 4.27 to 4.33 | 1.78 | 0.32 | 0.962 | Na 45% |
| 130 | 4.31 to 4.45 | 1.98 | 0.15 | 0.960 | Na 67% |
| 131 | 4.41 to 4.50 | 1.91 | 0.07 | 0.959 | Na 71% |
| 132 | 4.47 to 4.62 | 1.88 | 0.06 | 0.957 | Na 71% |
| 133 | 4.54 to 4.69 | 1.89 | 0.09 | 0.956 | Na 82% |
| 134 | 4.59 to 4.73 | 1.91 | 0.06 | 0.955 | Na 84% |
| 135 | 4.67 to 4.84 | 1.95 | 0.10 | 0.953 | Na 86% |
| 136 | 4.82 to 5.02 | 1.70 | 0.10 | 0.950 | Na 88% |
| 137 | 4.88 to 5.14 | 1.63 | 0.05 | 0.948 | Na 87% |
| 138 | 4.99 to 5.28 | 1.70 | 0.10 | 0.946 | Na 89% |
| 139 | 8.56 to 8.64 | 1.76 | 0.01 | 0.856 | Li 95% |
| 140 | 8.85 to 8.92 | 2.35 | 0.03 | 0.847 | Li 95% |
| 141 | 9.13 to 9.30 | 1.91 | 0.06 | 0.837 | Li 96% |
| 142 | 9.23 to 9.40 | 2.01 | 0.06 | 0.834 | Li 96% |
| 143 | 9.45 to 9.67 | 1.83 | 0.09 | 0.826 | Li 97% |
| 144 | 9.59 to 9.70 | 1.91 | 0.05 | 0.823 | Li 97% |

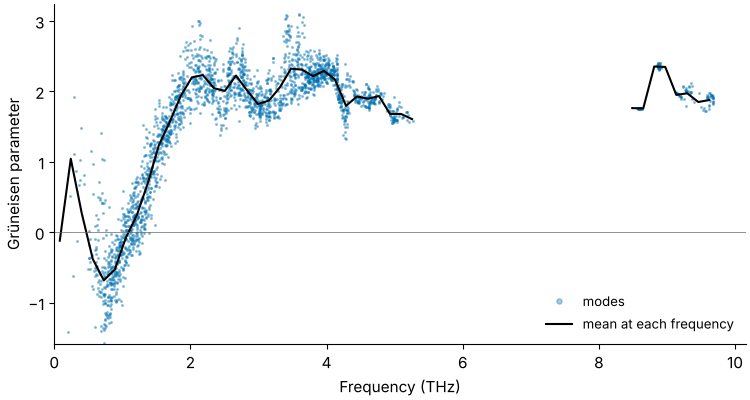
The volume Grüneisen parameters of 2,500 modes of F1 picked at random from the mesh, of which 8 lie outside the plot. A positive one softens as the crystal swells. Modes with a negative one hold 14.6% of the heat capacity at 300 K.

#### Expansion to first order

Warming at a fixed cell builds up a thermal pressure, positive in compression, whose slope with temperature is Σ c·γᵢ/V over the modes, where c is a mode's heat capacity. Letting the cell yield turns that into α = S·Σ c·γ/V. At 300 K, Cv = 2.9323 k per atom and V = 31.529 Å³ per atom, so Cv/V = 1.2840 MPa/K.

| Direction | γ, weighted by heat capacity | Thermal pressure's slope (MPa/K) | α (10⁻⁶/K) |
| --- | --- | --- | --- |
| xx | 1.380 | 1.772 | 22.99 |
| yy | 1.390 | 1.785 | 22.50 |
| zz | 1.499 | 1.924 | 28.12 |
| yz | −0.064 | −0.082 | −11.12 |
| xz | −0.059 | −0.075 | −6.47 |
| xy | 0.031 | 0.039 | 5.34 |

The first three add up to a volume coefficient of 73.6×10⁻⁶/K, and the shears are engineering strains. The tensor's principal values are 18.9, 21.4, 33.2×10⁻⁶/K. Zero-point motion alone swells the static cell by 0.64% in volume. The heat capacity at constant pressure adds T·V·α·C·α, which is 0.0936 k per atom at 300 K.

| T (K) | γ = αBV/Cv | α along a (10⁻⁶/K) | along b | along c | α volume | Volume over the static one (%) | Cp (J/(K mol of atoms)) |
| --- | --- | --- | --- | --- | --- | --- | --- |
| 30 | 0.733 | 4.52 | 5.19 | 5.40 | 14.83 | 0.655 | 9.515 |
| 40 | 0.968 | 7.81 | 8.78 | 9.95 | 26.06 | 0.675 | 12.671 |
| 50 | 1.107 | 10.65 | 11.86 | 13.76 | 35.62 | 0.706 | 15.162 |
| 75 | 1.269 | 15.50 | 17.04 | 19.80 | 51.33 | 0.817 | 19.116 |
| 100 | 1.334 | 18.22 | 19.83 | 22.92 | 59.73 | 0.957 | 21.225 |
| 125 | 1.366 | 19.84 | 21.42 | 24.69 | 64.57 | 1.113 | 22.469 |
| 150 | 1.385 | 20.87 | 22.40 | 25.78 | 67.59 | 1.278 | 23.269 |
| 200 | 1.404 | 22.03 | 23.47 | 26.98 | 70.93 | 1.626 | 24.225 |
| 250 | 1.414 | 22.63 | 24.00 | 27.59 | 72.63 | 1.985 | 24.781 |
| 300 | 1.419 | 22.97 | 24.30 | 27.93 | 73.60 | 2.351 | 25.159 |
| 350 | 1.422 | 23.18 | 24.49 | 28.15 | 74.20 | 2.721 | 25.447 |
| 400 | 1.424 | 23.32 | 24.61 | 28.29 | 74.60 | 3.093 | 25.686 |
| 450 | 1.426 | 23.42 | 24.70 | 28.39 | 74.88 | 3.466 | 25.894 |
| 500 | 1.427 | 23.49 | 24.76 | 28.46 | 75.08 | 3.841 | 26.083 |
| 600 | 1.428 | 23.58 | 24.84 | 28.55 | 75.34 | 4.594 | 26.427 |
| 700 | 1.429 | 23.64 | 24.89 | 28.61 | 75.50 | 5.348 | 26.744 |

Under 30 K the mesh is too coarse for the few modes that count. By 800 K the strain from warming has passed 1.7% in the mean or 3% in one direction, and a theory of first order gives no value.

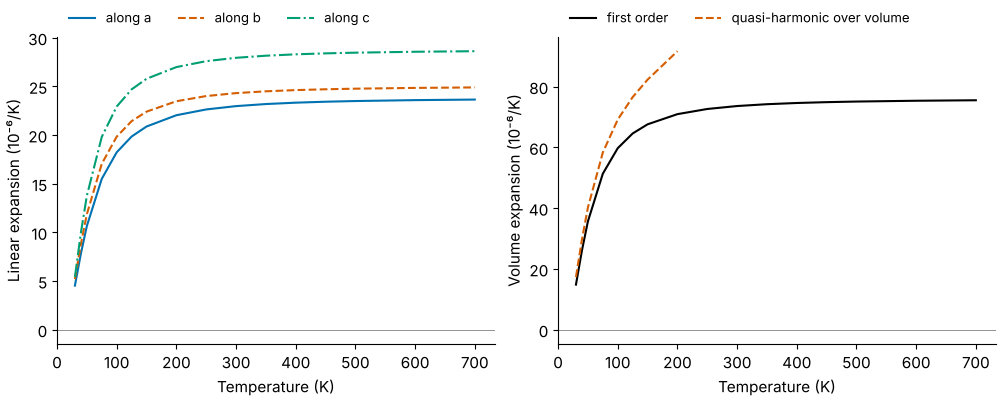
The coefficients of thermal expansion of F1, along the conventional cell's axes to first order (left) and of its volume (right). The first-order curves end before the strain from warming passes 1.7% in the mean or 3% in one direction. The quasi-harmonic curve ends where its least free energy leaves the volumes in the fit, or at 1,000 K.

#### The quasi-harmonic approximation over volume

At each of these volumes the cell's shape and the atoms were relaxed in the static potential, and the phonons were calculated again. Energies are in meV per atom, the static one being measured from the static minimum.

| Change (%) | Volume (Å³/atom) | Static energy | Static pressure (GPa) | Lowest mode (THz) | Mean (THz) | Phonons' free energy at 0 K | 300 K | 600 K | 900 K | In the fit |
| --- | --- | --- | --- | --- | --- | --- | --- | --- | --- | --- |
| −3.5 | 30.426 | 3.18 | 0.953 | 0.11 | 2.953 | 18.32 | −73.98 | −257.02 | −480.30 | yes |
| −2.0 | 30.899 | 1.01 | 0.522 | 0.11 | 2.875 | 17.84 | −75.56 | −260.10 | −484.89 | yes |
| −1.0 | 31.214 | 0.25 | 0.254 | 0.11 | 2.826 | 17.53 | −76.59 | −262.10 | −487.89 | yes |
| 0.0 | 31.529 | 0.00 | 0.000 | 0.10 | 2.777 | 17.23 | −77.65 | −264.16 | −490.96 | yes |
| 1.0 | 31.845 | 0.24 | −0.241 | 0.08 | 2.724 | 16.90 | −78.88 | −266.57 | −494.55 | yes |
| 2.0 | 32.160 | 0.94 | −0.467 | 0.05 | 2.673 | 16.58 | −80.12 | −268.99 | −498.17 | yes |
| 3.5 | 32.633 | 2.79 | −0.780 | 0.08i | 2.601 | 16.14 | −81.93 | −272.55 | −503.49 | no |
| 5.0 | 33.106 | 5.42 | −0.987 | 0.03i | 2.543 | 15.77 | −83.63 | −275.89 | −508.48 | no |
| 7.0 | 33.737 | 9.73 | −1.232 | 0.08 | 2.473 | 15.34 | −85.77 | −280.10 | −514.78 | no |
| 9.5 | 34.525 | 8.87 | −1.477 | 0.10 | 2.425 | 15.04 | −86.15 | −280.82 | −515.85 | no |

Modes that are imaginary or under 0.1 THz are left out of the sums, and take their entropy with them. So the fit uses the longest run of volumes round the static one in which a real lowest mode keeps a third of its frequency, the share that is left out changes by under 0.05%, the cell relaxed, and the results lie on smooth curves.

The static energy is fitted by a third-order Birch–Murnaghan curve, which gives the calculated pressures within 0.01 GPa, and the phonons' free energy by a parabola, which misses it at 300 K by at most 0.054 meV per atom. Their sum F is least at the equilibrium volume. There B = V·∂²F/∂V², α = (∂s/∂V)/B with s the entropy, and Cp = Cv + T·V·B·α².

| T (K) | Volume (Å³/atom) | B (GPa) | α volume (10⁻⁶/K) | The same to first order | Cp (J/(K mol of atoms)) |
| --- | --- | --- | --- | --- | --- |
| 0 | 31.7387 | 23.9 | 0.0 | 0.0 | 0.000 |
| 50 | 31.7612 | 23.6 | 40.2 | 35.6 | 15.322 |
| 75 | 31.8011 | 23.2 | 58.3 | 51.3 | 19.276 |
| 100 | 31.8522 | 22.8 | 69.1 | 59.7 | 21.387 |
| 125 | 31.9103 | 22.4 | 76.5 | 64.6 | 22.643 |
| 150 | 31.9741 | 21.9 | 82.3 | 67.6 | 23.467 |
| 200 | 32.1137 | 21.0 | 91.6 | 70.9 | 24.505 |

By 250 K the least free energy has left the volumes in the fit, and no value is given.

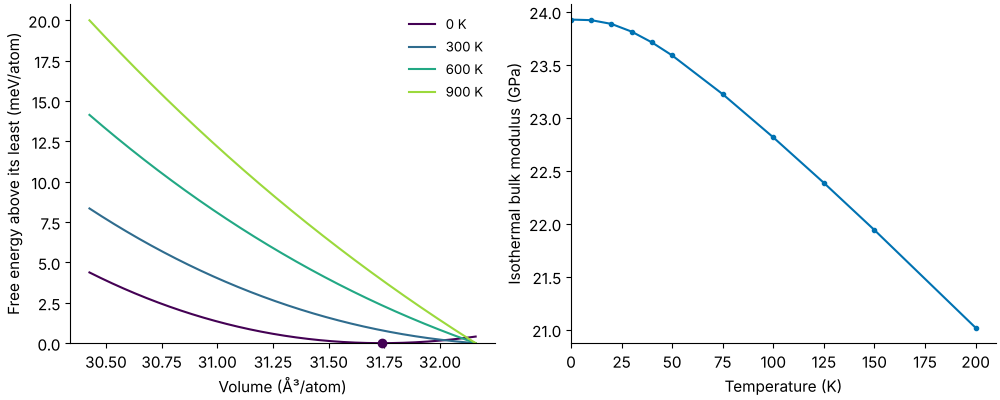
The fitted quasi-harmonic free energy of F1 against volume, each curve measured from its own lowest value, with a dot on each minimum that lies inside the range (left). The bulk modulus is the curvature at the minimum (right).

#### Error bars

The first-order calculation was repeated with a supercell of 624 atoms, a mesh of 8×8×2 and strains of ±1.0%. Its lowest mode is 0.10 THz. At 300 K the two runs give the following.

| Run | α along a (10⁻⁶/K) | along b | along c | α volume | γ = αBV/Cv | Static B (GPa) | Cp (J/(K mol of atoms)) | Entropy (J/(K mol of atoms)) |
| --- | --- | --- | --- | --- | --- | --- | --- | --- |
| Main | 22.97 | 24.30 | 27.93 | 73.60 | 1.42 | 24.76 | 25.16 | 50.49 |
| Repeated | 24.16 | 23.35 | 27.77 | 73.60 | 1.42 | 24.72 | 25.15 | 50.49 |

The route over volume ends at 200 K, so the two theories' difference there is carried to 300 K in proportion to the temperature.

| Value | Source | Arithmetic | Change |
| --- | --- | --- | --- |
| Volume expansion, first order (10⁻⁶/K) | supercell, mesh and strain | 73.60 − 73.60 | 0.00 |
| Volume expansion, first order (10⁻⁶/K) | the two theories | (91.65 − 70.93) × 300/200 | 31.08 |
| Grüneisen parameter, αBV/Cv | supercell, mesh and strain | 1.42 − 1.42 | 0.00 |
| Grüneisen parameter, αBV/Cv | the two theories | 31.08 × 0.0193, which is BV/Cv in 10⁶ K | 0.60 |
| Cp (J/(K mol of atoms)) | supercell, mesh and strain | 25.15 − 25.16 | −0.01 |
| Cp (J/(K mol of atoms)) | the expansion's bar | 2 × 31.08/73.60 × 0.78, which is Cp − Cv | 0.66 |
| Vibrational entropy (J/(K mol of atoms)) | supercell, mesh and strain | 50.49 − 50.49 | 0.00 |
| Static bulk modulus (GPa) | supercell, mesh and strain | 24.72 − 24.76 | −0.04 |

A value's bar is the root of the sum of the squares of its changes, and at least one in the last place that is printed.

### The polymorph's values

| At 300 K | Value | Error bar | The bar covers |
| --- | --- | --- | --- |
| Volume expansion, first order (10⁻⁶/K) | 73.6 | ±31.1 | supercell, mesh and strain; the two theories |
| Grüneisen parameter, αBV/Cv | 1.42 | ±0.60 | supercell, mesh and strain; the two theories |
| Cp (J/(K mol of atoms)) | 25.16 | ±0.66 | supercell, mesh and strain; the expansion's bar |
| Vibrational entropy (J/(K mol of atoms)) | 50.49 | ±0.01 | supercell, mesh and strain |
| Static bulk modulus (GPa) | 24.8 | ±0.1 | supercell, mesh and strain |
| Cp (J/(g K)) | 0.268 | ±0.007 | supercell, mesh and strain; the expansion's bar |
| Debye temperature of the hot limit, from the mean square frequency (K) | 206 | not calculated | nothing |

The linear expansion of F1 at 300 K, to first order and in 10⁻⁶/K, is:

| Run | Along a | Along b | Along c | Least principal value | Middle | Greatest |
| --- | --- | --- | --- | --- | --- | --- |
| Main | 23.0 | 24.3 | 27.9 | 18.9 | 21.4 | 33.2 |
| Repeated with other settings | 24.2 | 23.4 | 27.8 | 19.3 | 22.4 | 31.9 |

As a test, six supercells were drawn from the harmonic phonons' own distribution of displacements, with zero-point motion. This is the rms force that the harmonic constants miss in them, as a share of the whole, at the first of 100, 300 and 600 K where it passes 40%. The test's supercell is smaller than the phonons', and has harmonic constants of its own. A large share need not shift an element's mean frequency much.

| T (K) | All atoms of F1 | I | Na | Ag | Cu | Ga | Li |
| --- | --- | --- | --- | --- | --- | --- | --- |
| 300 | 51% | 47% | 45% | 65% | 53% | 37% | 41% |

No bar covers anharmonicity beyond the quasi-harmonic level or the functional's error. In F1 51% of the rms force at 300 K isn't harmonic, so its values at that temperature and above are rough. No separate long-range electric term is added to the phonons, so the splitting of longitudinal from transverse optical modes is missing at Γ and rough near it. Values above room temperature assume that the phase survives.

## Thermal conductivity of the lattice of polymorph F1

The phonons here are calculated in the learned interatomic potential that was used for the structure search.

Phonons carry heat in two ways. Each mode travels as a particle until it is scattered, which gives κ = Σ c·v·v·τ/V from its heat capacity c, group velocity v and lifetime τ. Where branches lie closer together than their widths, heat also passes between them like a wave. That second part, the coherence, comes from the terms of the Green–Kubo formula that join two different branches at one wave vector, each weighted by a Lorentzian of their difference in frequency with the sum of their widths. It is negligible in simple crystals, but its share grows with temperature, and it can dominate in large or soft cells. Both need the modes' widths, and so the cubic part of the energy.

Polymorph F1's values are those of ordering F1-1432 (P1, 48 atoms) alone. It stands for 99% of the weight at 300 K, which is its own and that of any other orderings that weren't calculated and are assigned to it. It is periodic, so disorder among the sites isn't included.

### Polymorph F1

The structure (48 atoms in the primitive cell) is at rest in the potential, and its harmonic constants come from a supercell of 1152 atoms.

#### How anharmonic it is

Six supercells were drawn at each temperature from the harmonic phonons' own distribution of displacements, with zero-point motion and without modes under 0.3 THz. The measure is the rms of the force that the harmonic constants miss, over the rms of the whole force. The test's supercell is smaller than the phonons', and has harmonic constants of its own. Perturbation theory is taken here to be rough where that passes 0.4.

| T (K) | All atoms | I | Na | Ag | Cu | Ga | Li |
| --- | --- | --- | --- | --- | --- | --- | --- |
| 100 | 0.281 | 0.256 | 0.262 | 0.356 | 0.332 | 0.204 | 0.306 |
| 300 | 0.506 | 0.473 | 0.454 | 0.655 | 0.528 | 0.369 | 0.410 |
| 600 | 0.589 | 0.553 | 0.629 | 0.652 | 0.658 | 0.543 | 0.578 |

#### Third-order force constants

Each atom of the primitive cell was moved by ±0.03 Å along each axis, together with each atom within 6.62 Å of it, in a supercell of 192 atoms. That took 59,328 supercells. From the force F on a third atom, Φ = −[F(+,+) − F(+,−) − F(−,+) + F(−,−)]/(4h²), where h is the step. The constants were kept for the 27,444 ordered sets of three atoms, the first in the primitive cell, that all lie within that range of one another. They should not depend on the order of the three, and averaging over the orders changed them by 1.77%. They should also sum to zero over any one atom, since moving the whole crystal costs nothing. The cut-off breaks that rule slightly, and restoring it changed them by 1.18%.

#### Widths

A mode decays into two others, or merges with one, at a rate given by the golden rule, and its width is that rate over 2π. The sum runs over a mesh of 147 wave vectors, of which 74 are distinct, with tetrahedra for the conservation of energy. Natural isotopes add a width that doesn't depend on temperature. Widths here are full widths in THz, and a lifetime is τ = 1/(2π × width). These are the optical modes at Γ. The rule fails for a mode that is wider than its frequency, and overstates the isotopes' width in a flat branch. No separate long-range electric term is added to the phonons, so the splitting of longitudinal from transverse optical modes is missing at Γ and rough near it.

| Mode | THz | Width at 100 K | 300 K | 600 K | From isotopes | Lifetime at 300 K (ps) |
| --- | --- | --- | --- | --- | --- | --- |
| 4 | 0.30 | 0.0143 | 0.0454 | 0.0913 | 0.0000 | 3.51 |
| 5 | 0.45 | 0.0020 | 0.0065 | 0.0130 | 0.0000 | 24.6 |
| 6 | 0.48 | 0.0075 | 0.0252 | 0.0510 | 0.0000 | 6.31 |
| 7 | 0.51 | 0.0022 | 0.0073 | 0.0148 | 0.0000 | 21.7 |
| 8 | 0.60 | 0.0227 | 0.0722 | 0.1453 | 0.0000 | 2.20 |
| 9 | 0.69 | 0.0315 | 0.0995 | 0.2001 | 0.0001 | 1.60 |
| 10 | 0.74 | 0.0084 | 0.0287 | 0.0583 | 0.0000 | 5.53 |
| 11 | 0.77 | 0.0169 | 0.0555 | 0.1120 | 0.0000 | 2.87 |
| 12 | 0.79 | 0.0128 | 0.0424 | 0.0856 | 0.0000 | 3.75 |
| 13 | 0.80 | 0.0129 | 0.0424 | 0.0855 | 0.0000 | 3.75 |
| 14 | 0.83 | 0.0075 | 0.0250 | 0.0505 | 0.0000 | 6.36 |
| 15 | 0.84 | 0.0100 | 0.0328 | 0.0662 | 0.0000 | 4.84 |
| 16 | 0.87 | 0.0126 | 0.0404 | 0.0815 | 0.0000 | 3.93 |
| 17 | 0.87 | 0.0101 | 0.0334 | 0.0675 | 0.0000 | 4.76 |
| 18 | 0.92 | 0.0079 | 0.0258 | 0.0521 | 0.0000 | 6.16 |
| 19 | 0.93 | 0.0086 | 0.0280 | 0.0565 | 0.0000 | 5.68 |
| 20 | 0.97 | 0.0064 | 0.0219 | 0.0443 | 0.0001 | 7.26 |
| 21 | 0.98 | 0.0111 | 0.0366 | 0.0739 | 0.0000 | 4.35 |
| 22 | 1.00 | 0.0126 | 0.0413 | 0.0834 | 0.0000 | 3.85 |
| 23 | 1.03 | 0.0162 | 0.0519 | 0.1045 | 0.0000 | 3.06 |
| 24 | 1.07 | 0.0264 | 0.0846 | 0.1705 | 0.0000 | 1.88 |
| 25 | 1.09 | 0.0183 | 0.0592 | 0.1194 | 0.0000 | 2.68 |
| 26 | 1.13 | 0.0142 | 0.0460 | 0.0927 | 0.0000 | 3.46 |
| 27 | 1.17 | 0.0214 | 0.0693 | 0.1396 | 0.0001 | 2.29 |
| 28 | 1.20 | 0.0172 | 0.0574 | 0.1159 | 0.0000 | 2.77 |
| 29 | 1.20 | 0.0259 | 0.0845 | 0.1704 | 0.0001 | 1.88 |
| 30 | 1.21 | 0.0410 | 0.1296 | 0.2605 | 0.0001 | 1.23 |
| 31 | 1.23 | 0.0330 | 0.1086 | 0.2192 | 0.0001 | 1.46 |
| 32 | 1.24 | 0.0244 | 0.0786 | 0.1583 | 0.0001 | 2.02 |
| 33 | 1.26 | 0.0214 | 0.0691 | 0.1392 | 0.0000 | 2.30 |
| 34 | 1.26 | 0.0270 | 0.0847 | 0.1702 | 0.0000 | 1.88 |
| 35 | 1.31 | 0.0247 | 0.0790 | 0.1589 | 0.0001 | 2.01 |
| 36 | 1.34 | 0.0207 | 0.0672 | 0.1355 | 0.0000 | 2.37 |
| 37 | 1.35 | 0.0239 | 0.0776 | 0.1564 | 0.0000 | 2.05 |
| 38 | 1.39 | 0.0204 | 0.0657 | 0.1324 | 0.0000 | 2.42 |
| 39 | 1.41 | 0.0191 | 0.0626 | 0.1262 | 0.0001 | 2.54 |
| 40 | 1.45 | 0.0218 | 0.0699 | 0.1408 | 0.0000 | 2.27 |
| 41 | 1.47 | 0.0316 | 0.1010 | 0.2034 | 0.0000 | 1.57 |
| 42 | 1.52 | 0.0309 | 0.0980 | 0.1970 | 0.0000 | 1.62 |
| 43 | 1.54 | 0.0266 | 0.0840 | 0.1689 | 0.0000 | 1.89 |
| 44 | 1.56 | 0.0355 | 0.1125 | 0.2262 | 0.0001 | 1.41 |
| 45 | 1.57 | 0.0289 | 0.0922 | 0.1856 | 0.0001 | 1.72 |
| 46 | 1.61 | 0.0312 | 0.0995 | 0.2002 | 0.0000 | 1.60 |
| 47 | 1.62 | 0.0503 | 0.1583 | 0.3182 | 0.0001 | 1.00 |
| 48 | 1.66 | 0.0261 | 0.0840 | 0.1692 | 0.0000 | 1.89 |
| 49 | 1.68 | 0.0293 | 0.0936 | 0.1884 | 0.0000 | 1.70 |
| 50 | 1.70 | 0.0703 | 0.2178 | 0.4370 | 0.0001 | 0.730 |
| 51 | 1.72 | 0.0337 | 0.1061 | 0.2134 | 0.0001 | 1.50 |
| 52 | 1.76 | 0.0570 | 0.1757 | 0.3525 | 0.0001 | 0.905 |
| 53 | 1.86 | 0.0342 | 0.1064 | 0.2136 | 0.0000 | 1.49 |
| 54 | 1.86 | 0.0276 | 0.0868 | 0.1745 | 0.0001 | 1.83 |
| 55 | 1.90 | 0.0377 | 0.1188 | 0.2387 | 0.0001 | 1.34 |
| 56 | 1.95 | 0.1262 | 0.3830 | 0.7670 | 0.0002 | 0.415 |
| 57 | 2.03 | 0.0481 | 0.1509 | 0.3031 | 0.0006 | 1.05 |
| 58 | 2.05 | 0.0472 | 0.1457 | 0.2924 | 0.0001 | 1.09 |
| 59 | 2.07 | 0.0361 | 0.1138 | 0.2288 | 0.0001 | 1.40 |
| 60 | 2.09 | 0.0467 | 0.1441 | 0.2890 | 0.0001 | 1.10 |
| 61 | 2.11 | 0.0635 | 0.1939 | 0.3885 | 0.0003 | 0.820 |
| 62 | 2.20 | 0.1210 | 0.3710 | 0.7436 | 0.0001 | 0.429 |
| 63 | 2.22 | 0.0463 | 0.1423 | 0.2852 | 0.0001 | 1.12 |
| 64 | 2.25 | 0.0344 | 0.1074 | 0.2157 | 0.0016 | 1.46 |
| 65 | 2.26 | 0.0709 | 0.2188 | 0.4389 | 0.0002 | 0.727 |
| 66 | 2.31 | 0.0550 | 0.1713 | 0.3441 | 0.0001 | 0.928 |
| 67 | 2.35 | 0.0969 | 0.2918 | 0.5839 | 0.0001 | 0.545 |
| 68 | 2.41 | 0.0637 | 0.1952 | 0.3912 | 0.0002 | 0.815 |
| 69 | 2.45 | 0.1000 | 0.3061 | 0.6135 | 0.0003 | 0.520 |
| 70 | 2.46 | 0.0871 | 0.2662 | 0.5334 | 0.0002 | 0.598 |
| 71 | 2.53 | 0.0703 | 0.2227 | 0.4477 | 0.0006 | 0.713 |
| 72 | 2.54 | 0.0743 | 0.2328 | 0.4678 | 0.0010 | 0.681 |
| 73 | 2.56 | 0.0806 | 0.2480 | 0.4972 | 0.0015 | 0.638 |
| 74 | 2.57 | 0.0879 | 0.2683 | 0.5377 | 0.0006 | 0.592 |
| 75 | 2.59 | 0.0818 | 0.2544 | 0.5108 | 0.0019 | 0.621 |
| 76 | 2.60 | 0.0921 | 0.2831 | 0.5676 | 0.0013 | 0.560 |
| 77 | 2.74 | 0.0748 | 0.2290 | 0.4589 | 0.0027 | 0.687 |
| 78 | 2.79 | 0.1043 | 0.3156 | 0.6318 | 0.0010 | 0.503 |
| 79 | 2.80 | 0.0825 | 0.2549 | 0.5114 | 0.0026 | 0.618 |
| 80 | 2.82 | 0.1034 | 0.3135 | 0.6277 | 0.0009 | 0.506 |
| 81 | 2.85 | 0.1050 | 0.3226 | 0.6468 | 0.0009 | 0.492 |
| 82 | 2.87 | 0.0962 | 0.3001 | 0.6026 | 0.0006 | 0.529 |
| 83 | 2.91 | 0.0831 | 0.2580 | 0.5177 | 0.0005 | 0.616 |
| 84 | 2.94 | 0.0805 | 0.2513 | 0.5046 | 0.0010 | 0.631 |
| 85 | 2.97 | 0.1231 | 0.3733 | 0.7476 | 0.0028 | 0.423 |
| 86 | 3.00 | 0.0887 | 0.2752 | 0.5523 | 0.0005 | 0.577 |
| 87 | 3.04 | 0.0948 | 0.2921 | 0.5858 | 0.0007 | 0.544 |
| 88 | 3.11 | 0.0921 | 0.2835 | 0.5685 | 0.0006 | 0.560 |
| 89 | 3.12 | 0.1102 | 0.3435 | 0.6897 | 0.0022 | 0.460 |
| 90 | 3.17 | 0.0937 | 0.2879 | 0.5772 | 0.0002 | 0.553 |
| 91 | 3.21 | 0.0837 | 0.2523 | 0.5048 | 0.0008 | 0.629 |
| 92 | 3.23 | 0.0738 | 0.2223 | 0.4449 | 0.0012 | 0.712 |
| 93 | 3.26 | 0.1017 | 0.3066 | 0.6135 | 0.0003 | 0.519 |
| 94 | 3.28 | 0.0878 | 0.2661 | 0.5329 | 0.0002 | 0.598 |
| 95 | 3.37 | 0.0910 | 0.2751 | 0.5508 | 0.0003 | 0.578 |
| 96 | 3.38 | 0.0841 | 0.2479 | 0.4950 | 0.0016 | 0.638 |
| 97 | 3.38 | 0.1258 | 0.3849 | 0.7714 | 0.0001 | 0.413 |
| 98 | 3.46 | 0.0559 | 0.1658 | 0.3312 | 0.0001 | 0.960 |
| 99 | 3.47 | 0.2055 | 0.6199 | 1.2408 | 0.0004 | 0.257 |
| 100 | 3.48 | 0.0863 | 0.2554 | 0.5101 | 0.0004 | 0.622 |
| 101 | 3.49 | 0.0767 | 0.2256 | 0.4504 | 0.0005 | 0.704 |
| 102 | 3.50 | 0.1187 | 0.3556 | 0.7114 | 0.0002 | 0.447 |
| 103 | 3.55 | 0.0828 | 0.2471 | 0.4940 | 0.0007 | 0.642 |
| 104 | 3.59 | 0.0796 | 0.2344 | 0.4680 | 0.0020 | 0.673 |
| 105 | 3.64 | 0.1069 | 0.3111 | 0.6203 | 0.0008 | 0.510 |
| 106 | 3.68 | 0.0639 | 0.1859 | 0.3706 | 0.0005 | 0.854 |
| 107 | 3.69 | 0.1089 | 0.3264 | 0.6528 | 0.0006 | 0.487 |
| 108 | 3.70 | 0.0910 | 0.2724 | 0.5448 | 0.0004 | 0.583 |
| 109 | 3.77 | 0.0946 | 0.2757 | 0.5499 | 0.0006 | 0.576 |
| 110 | 3.79 | 0.0735 | 0.2131 | 0.4248 | 0.0009 | 0.744 |
| 111 | 3.84 | 0.1128 | 0.3292 | 0.6567 | 0.0015 | 0.481 |
| 112 | 3.86 | 0.0688 | 0.1978 | 0.3939 | 0.0139 | 0.752 |
| 113 | 3.89 | 0.0934 | 0.2713 | 0.5408 | 0.0018 | 0.583 |
| 114 | 3.92 | 0.0924 | 0.2652 | 0.5281 | 0.0017 | 0.596 |
| 115 | 3.94 | 0.0685 | 0.1973 | 0.3930 | 0.0030 | 0.795 |
| 116 | 3.95 | 0.1498 | 0.4376 | 0.8730 | 0.0010 | 0.363 |
| 117 | 3.96 | 0.0818 | 0.2422 | 0.4838 | 0.0001 | 0.657 |
| 118 | 3.98 | 0.0623 | 0.1777 | 0.3538 | 0.0076 | 0.859 |
| 119 | 4.00 | 0.0386 | 0.1104 | 0.2199 | 0.0173 | 1.25 |
| 120 | 4.05 | 0.0741 | 0.2113 | 0.4204 | 0.0148 | 0.704 |
| 121 | 4.07 | 0.0729 | 0.2088 | 0.4156 | 0.0090 | 0.731 |
| 122 | 4.13 | 0.0742 | 0.2120 | 0.4220 | 0.0058 | 0.731 |
| 123 | 4.15 | 0.1023 | 0.2909 | 0.5788 | 0.0350 | 0.488 |
| 124 | 4.17 | 0.1046 | 0.2988 | 0.5947 | 0.0128 | 0.511 |
| 125 | 4.20 | 0.1342 | 0.3861 | 0.7690 | 0.0015 | 0.411 |
| 126 | 4.22 | 0.1413 | 0.4039 | 0.8040 | 0.0171 | 0.378 |
| 127 | 4.26 | 0.1374 | 0.4081 | 0.8155 | 0.0010 | 0.389 |
| 128 | 4.28 | 0.1380 | 0.3971 | 0.7909 | 0.0051 | 0.396 |
| 129 | 4.35 | 0.1915 | 0.5490 | 1.0932 | 0.0000 | 0.290 |
| 130 | 4.41 | 0.0970 | 0.2786 | 0.5549 | 0.0003 | 0.571 |
| 131 | 4.43 | 0.1273 | 0.3620 | 0.7202 | 0.0001 | 0.440 |
| 132 | 4.47 | 0.2031 | 0.5754 | 1.1443 | 0.0003 | 0.276 |
| 133 | 4.58 | 0.0616 | 0.1754 | 0.3490 | 0.0000 | 0.907 |
| 134 | 4.70 | 0.1376 | 0.3890 | 0.7733 | 0.0000 | 0.409 |
| 135 | 4.79 | 0.1450 | 0.4081 | 0.8111 | 0.0000 | 0.390 |
| 136 | 4.86 | 0.1611 | 0.4509 | 0.8955 | 0.0000 | 0.353 |
| 137 | 4.91 | 0.2120 | 0.5914 | 1.1742 | 0.0000 | 0.269 |
| 138 | 5.15 | 0.2518 | 0.7045 | 1.3990 | 0.0000 | 0.226 |
| 139 | 8.56 | 0.1689 | 0.5714 | 1.1591 | 0.0040 | 0.277 |
| 140 | 8.90 | 0.0649 | 0.2124 | 0.4292 | the rule fails | none |
| 141 | 9.17 | 0.0257 | 0.0768 | 0.1535 | 0.7351 | 0.196 |
| 142 | 9.42 | 0.0810 | 0.2237 | 0.4429 | 0.0000 | 0.712 |
| 143 | 9.44 | 0.1090 | 0.3015 | 0.5972 | 0.0018 | 0.525 |
| 144 | 9.58 | 0.1352 | 0.3691 | 0.7299 | 0.2306 | 0.265 |

Over the whole mesh at 300 K, with the branches numbered by frequency and the means weighted by heat capacity:

| Branch | Mean THz | Heat capacity (kJ/(m³ K)) | Mean speed (km/s) | Mean width (THz) | Particle conductivity (mW/(m K)) |
| --- | --- | --- | --- | --- | --- |
| 1 | 0.49 | 9.1 | 0.715 | 0.0346 | 20.3 |
| 2 | 0.53 | 9.1 | 0.661 | 0.0295 | 30.9 |
| 3 | 0.59 | 9.1 | 0.558 | 0.0321 | 10.1 |
| 4 | 0.62 | 9.1 | 0.497 | 0.0331 | 15.0 |
| 5 | 0.66 | 9.1 | 0.412 | 0.0396 | 5.0 |
| 6 | 0.69 | 9.1 | 0.311 | 0.0395 | 2.8 |
| 7 | 0.72 | 9.1 | 0.307 | 0.0400 | 2.8 |
| 8 | 0.75 | 9.1 | 0.252 | 0.0451 | 1.0 |
| 9 | 0.77 | 9.1 | 0.212 | 0.0447 | 0.6 |
| 10 | 0.79 | 9.1 | 0.229 | 0.0361 | 0.9 |
| 11 | 0.82 | 9.1 | 0.218 | 0.0374 | 1.2 |
| 12 | 0.84 | 9.1 | 0.242 | 0.0368 | 1.2 |
| 13 | 0.87 | 9.1 | 0.209 | 0.0379 | 0.8 |
| 14 | 0.89 | 9.1 | 0.243 | 0.0430 | 1.0 |
| 15 | 0.91 | 9.1 | 0.262 | 0.0393 | 1.6 |
| 16 | 0.93 | 9.1 | 0.226 | 0.0401 | 0.9 |
| 17 | 0.96 | 9.1 | 0.253 | 0.0440 | 1.1 |
| 18 | 0.98 | 9.1 | 0.241 | 0.0468 | 0.8 |
| 19 | 1.00 | 9.1 | 0.235 | 0.0488 | 0.8 |
| 20 | 1.02 | 9.1 | 0.225 | 0.0489 | 0.8 |
| 21 | 1.04 | 9.1 | 0.250 | 0.0524 | 0.8 |
| 22 | 1.06 | 9.1 | 0.245 | 0.0515 | 0.8 |
| 23 | 1.09 | 9.1 | 0.251 | 0.0529 | 0.8 |
| 24 | 1.11 | 9.1 | 0.283 | 0.0555 | 0.9 |
| 25 | 1.13 | 9.1 | 0.306 | 0.0586 | 1.0 |
| 26 | 1.15 | 9.1 | 0.267 | 0.0578 | 0.8 |
| 27 | 1.18 | 9.1 | 0.273 | 0.0631 | 0.8 |
| 28 | 1.20 | 9.1 | 0.312 | 0.0619 | 1.1 |
| 29 | 1.22 | 9.1 | 0.287 | 0.0643 | 0.9 |
| 30 | 1.24 | 9.1 | 0.261 | 0.0676 | 0.6 |
| 31 | 1.26 | 9.1 | 0.275 | 0.0692 | 0.7 |
| 32 | 1.28 | 9.1 | 0.277 | 0.0701 | 0.8 |
| 33 | 1.30 | 9.1 | 0.285 | 0.0677 | 0.8 |
| 34 | 1.32 | 9.1 | 0.289 | 0.0688 | 0.8 |
| 35 | 1.35 | 9.1 | 0.278 | 0.0711 | 0.7 |
| 36 | 1.37 | 9.1 | 0.265 | 0.0710 | 0.6 |
| 37 | 1.39 | 9.1 | 0.288 | 0.0726 | 0.7 |
| 38 | 1.41 | 9.1 | 0.226 | 0.0769 | 0.4 |
| 39 | 1.43 | 9.1 | 0.241 | 0.0747 | 0.5 |
| 40 | 1.45 | 9.1 | 0.275 | 0.0756 | 0.7 |
| 41 | 1.48 | 9.1 | 0.238 | 0.0843 | 0.4 |
| 42 | 1.50 | 9.1 | 0.249 | 0.0882 | 0.5 |
| 43 | 1.53 | 9.1 | 0.228 | 0.0884 | 0.4 |
| 44 | 1.55 | 9.1 | 0.168 | 0.0949 | 0.2 |
| 45 | 1.58 | 9.1 | 0.190 | 0.0992 | 0.2 |
| 46 | 1.61 | 9.1 | 0.241 | 0.1090 | 0.4 |
| 47 | 1.64 | 9.1 | 0.217 | 0.1343 | 0.2 |
| 48 | 1.67 | 9.1 | 0.246 | 0.1201 | 0.4 |
| 49 | 1.69 | 9.1 | 0.187 | 0.1313 | 0.2 |
| 50 | 1.72 | 9.1 | 0.236 | 0.1355 | 0.3 |
| 51 | 1.75 | 9.1 | 0.222 | 0.1248 | 0.4 |
| 52 | 1.78 | 9.1 | 0.276 | 0.1389 | 0.4 |
| 53 | 1.82 | 9.1 | 0.270 | 0.1334 | 0.4 |
| 54 | 1.85 | 9.1 | 0.274 | 0.1524 | 0.4 |
| 55 | 1.89 | 9.1 | 0.288 | 0.1533 | 0.4 |
| 56 | 1.93 | 9.1 | 0.275 | 0.1726 | 0.3 |
| 57 | 1.96 | 9.0 | 0.334 | 0.1569 | 0.5 |
| 58 | 2.00 | 9.0 | 0.380 | 0.1946 | 0.6 |
| 59 | 2.05 | 9.0 | 0.377 | 0.1607 | 0.6 |
| 60 | 2.08 | 9.0 | 0.268 | 0.1775 | 0.3 |
| 61 | 2.12 | 9.0 | 0.246 | 0.1707 | 0.3 |
| 62 | 2.16 | 9.0 | 0.220 | 0.1878 | 0.2 |
| 63 | 2.19 | 9.0 | 0.225 | 0.2013 | 0.2 |
| 64 | 2.23 | 9.0 | 0.224 | 0.2088 | 0.1 |
| 65 | 2.26 | 9.0 | 0.191 | 0.2223 | 0.1 |
| 66 | 2.30 | 9.0 | 0.180 | 0.1942 | 0.1 |
| 67 | 2.33 | 9.0 | 0.194 | 0.2295 | 0.1 |
| 68 | 2.36 | 9.0 | 0.172 | 0.2364 | 0.1 |
| 69 | 2.40 | 9.0 | 0.140 | 0.2860 | 0.0 |
| 70 | 2.45 | 9.0 | 0.170 | 0.3019 | 0.1 |
| 71 | 2.50 | 9.0 | 0.155 | 0.3289 | 0.1 |
| 72 | 2.54 | 9.0 | 0.120 | 0.2522 | 0.0 |
| 73 | 2.57 | 9.0 | 0.121 | 0.2286 | 0.0 |
| 74 | 2.60 | 9.0 | 0.139 | 0.2669 | 0.0 |
| 75 | 2.64 | 9.0 | 0.173 | 0.2926 | 0.1 |
| 76 | 2.67 | 9.0 | 0.190 | 0.2696 | 0.1 |
| 77 | 2.71 | 9.0 | 0.154 | 0.2658 | 0.1 |
| 78 | 2.75 | 9.0 | 0.134 | 0.2488 | 0.0 |
| 79 | 2.78 | 9.0 | 0.146 | 0.2309 | 0.1 |
| 80 | 2.81 | 9.0 | 0.178 | 0.2552 | 0.1 |
| 81 | 2.83 | 9.0 | 0.175 | 0.2721 | 0.1 |
| 82 | 2.86 | 9.0 | 0.160 | 0.2771 | 0.1 |
| 83 | 2.88 | 9.0 | 0.161 | 0.2929 | 0.1 |
| 84 | 2.91 | 9.0 | 0.183 | 0.3126 | 0.1 |
| 85 | 2.95 | 9.0 | 0.178 | 0.2994 | 0.1 |
| 86 | 2.98 | 9.0 | 0.213 | 0.3025 | 0.1 |
| 87 | 3.02 | 8.9 | 0.132 | 0.2851 | 0.0 |
| 88 | 3.05 | 8.9 | 0.202 | 0.2998 | 0.1 |
| 89 | 3.09 | 8.9 | 0.202 | 0.2844 | 0.1 |
| 90 | 3.13 | 8.9 | 0.179 | 0.2787 | 0.1 |
| 91 | 3.16 | 8.9 | 0.182 | 0.2753 | 0.1 |
| 92 | 3.22 | 8.9 | 0.147 | 0.2560 | 0.1 |
| 93 | 3.28 | 8.9 | 0.135 | 0.2365 | 0.1 |
| 94 | 3.33 | 8.9 | 0.172 | 0.2612 | 0.1 |
| 95 | 3.36 | 8.9 | 0.180 | 0.2726 | 0.1 |
| 96 | 3.39 | 8.9 | 0.104 | 0.2987 | 0.0 |
| 97 | 3.42 | 8.9 | 0.122 | 0.3242 | 0.0 |
| 98 | 3.46 | 8.9 | 0.101 | 0.2834 | 0.0 |
| 99 | 3.49 | 8.9 | 0.114 | 0.3199 | 0.0 |
| 100 | 3.52 | 8.9 | 0.119 | 0.2977 | 0.0 |
| 101 | 3.54 | 8.9 | 0.148 | 0.3010 | 0.0 |
| 102 | 3.57 | 8.9 | 0.126 | 0.3288 | 0.0 |
| 103 | 3.60 | 8.9 | 0.116 | 0.3213 | 0.0 |
| 104 | 3.63 | 8.9 | 0.102 | 0.2957 | 0.0 |
| 105 | 3.67 | 8.9 | 0.109 | 0.3230 | 0.0 |
| 106 | 3.69 | 8.9 | 0.100 | 0.2773 | 0.0 |
| 107 | 3.72 | 8.9 | 0.094 | 0.2738 | 0.0 |
| 108 | 3.74 | 8.9 | 0.136 | 0.2947 | 0.0 |
| 109 | 3.78 | 8.9 | 0.128 | 0.2771 | 0.0 |
| 110 | 3.80 | 8.8 | 0.119 | 0.2513 | 0.0 |
| 111 | 3.82 | 8.8 | 0.101 | 0.2541 | 0.0 |
| 112 | 3.85 | 8.8 | 0.117 | 0.2690 | 0.0 |
| 113 | 3.87 | 8.8 | 0.122 | 0.2697 | 0.0 |
| 114 | 3.89 | 8.8 | 0.137 | 0.3021 | 0.0 |
| 115 | 3.90 | 8.8 | 0.140 | 0.3034 | 0.0 |
| 116 | 3.93 | 8.8 | 0.106 | 0.2850 | 0.0 |
| 117 | 3.96 | 8.8 | 0.105 | 0.2858 | 0.0 |
| 118 | 3.99 | 8.8 | 0.099 | 0.2410 | 0.0 |
| 119 | 4.02 | 8.8 | 0.087 | 0.2243 | 0.0 |
| 120 | 4.05 | 8.8 | 0.125 | 0.2289 | 0.1 |
| 121 | 4.07 | 8.8 | 0.131 | 0.2405 | 0.1 |
| 122 | 4.10 | 8.8 | 0.117 | 0.2647 | 0.0 |
| 123 | 4.13 | 8.8 | 0.124 | 0.2781 | 0.1 |
| 124 | 4.15 | 8.8 | 0.049 | 0.2972 | 0.0 |
| 125 | 4.17 | 8.8 | 0.077 | 0.2963 | 0.0 |
| 126 | 4.20 | 8.8 | 0.099 | 0.3340 | 0.0 |
| 127 | 4.23 | 8.8 | 0.109 | 0.4035 | 0.0 |
| 128 | 4.26 | 8.8 | 0.138 | 0.4022 | 0.0 |
| 129 | 4.30 | 8.8 | 0.180 | 0.4031 | 0.0 |
| 130 | 4.38 | 8.8 | 0.222 | 0.3581 | 0.1 |
| 131 | 4.46 | 8.7 | 0.175 | 0.3049 | 0.1 |
| 132 | 4.53 | 8.7 | 0.282 | 0.3685 | 0.1 |
| 133 | 4.62 | 8.7 | 0.278 | 0.3620 | 0.1 |
| 134 | 4.67 | 8.7 | 0.233 | 0.3532 | 0.1 |
| 135 | 4.76 | 8.7 | 0.282 | 0.3035 | 0.2 |
| 136 | 4.94 | 8.7 | 0.323 | 0.4292 | 0.2 |
| 137 | 5.01 | 8.6 | 0.435 | 0.5433 | 0.2 |
| 138 | 5.13 | 8.6 | 0.489 | 0.6324 | 0.2 |
| 139 | 8.60 | 7.8 | 0.107 | 2.0987 | 0.0 |
| 140 | 8.89 | 7.7 | 0.096 | the rule fails | 0.0 |
| 141 | 9.20 | 7.6 | 0.245 | 0.7975 | 0.0 |
| 142 | 9.31 | 7.6 | 0.204 | 0.8372 | 0.0 |
| 143 | 9.56 | 7.5 | 0.300 | 0.9004 | 0.1 |
| 144 | 9.66 | 7.5 | 0.145 | 1.5496 | 0.0 |

The heat capacity comes to 1.28 MJ/(m³ K), and the last column to 0.128 W/(m K). The mean mode moves at 0.22 km/s and has a width of 0.24 THz, against a mean spacing between branches of 9.70/144 = 0.067 THz. Weighted by the particle conductivity, the median speed is 0.93 km/s, the median lifetime 8.0 ps and the median mean free path 7.9 nm.

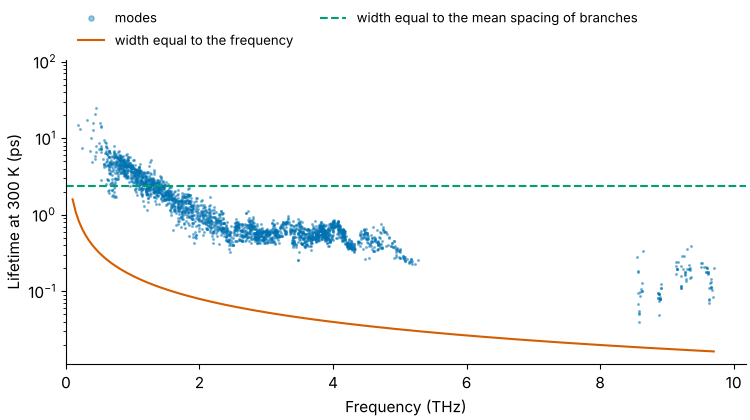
The lifetimes at 300 K of 2,500 modes of F1, picked at random from the mesh's distinct wave vectors. Modes below the dashed line overlap their neighbours, as do some above it where branches crowd. Below the solid line a mode would hardly oscillate, and none of those drawn lies there. The short lifetimes in flat branches from 8.9 THz up are probably artefacts of the rule for isotopes, which fails there.

#### The conductivity

Conductivities are in W/(m K). x, y and z are the Cartesian axes in which the conventional cell's unit vectors are a = (1.000, 0.000, 0.003), b = (0.357, 0.934, 0.003), c = (0.013, 0.009, 1.000).

| T (K) | xx | yy | zz | yz | xz | xy | Mean as particles | Mean between branches | Mean in total | Width ÷ frequency, capped at 100%, mean by heat capacity |
| --- | --- | --- | --- | --- | --- | --- | --- | --- | --- | --- |
| 50 | 1.204 | 1.267 | 0.675 | −0.016 | −0.023 | −0.062 | 0.955 | 0.094 | 1.049 | 1.1% |
| 100 | 0.647 | 0.674 | 0.376 | −0.002 | −0.006 | −0.017 | 0.407 | 0.159 | 0.566 | 2.4% |
| 150 | 0.501 | 0.520 | 0.308 | 0.001 | −0.002 | −0.009 | 0.262 | 0.181 | 0.443 | 3.6% |
| 200 | 0.430 | 0.445 | 0.280 | 0.003 | 0.000 | −0.006 | 0.194 | 0.191 | 0.385 | 4.8% |
| 300 | 0.359 | 0.370 | 0.255 | 0.004 | 0.001 | −0.004 | 0.128 | 0.200 | 0.328 | 7.3% |
| 400 | 0.321 | 0.331 | 0.245 | 0.005 | 0.002 | −0.004 | 0.096 | 0.203 | 0.299 | 9.7% |
| 500 | 0.297 | 0.307 | 0.239 | 0.005 | 0.002 | −0.004 | 0.076 | 0.204 | 0.281 | 12.1% |
| 600 | 0.281 | 0.290 | 0.235 | 0.004 | 0.003 | −0.004 | 0.064 | 0.205 | 0.268 | 14.5% |
| 750 | 0.263 | 0.272 | 0.231 | 0.004 | 0.003 | −0.003 | 0.051 | 0.204 | 0.255 | 18.2% |
| 900 | 0.251 | 0.259 | 0.228 | 0.004 | 0.003 | −0.003 | 0.042 | 0.204 | 0.246 | 21.8% |

At 300 K the principal values are 0.255, 0.357 and 0.372, and the terms between branches give 61% of the mean. From 300 to 600 K the mean goes as T to the power −0.29, where particles with a classical heat capacity would give −1. The value at 50 K hangs on few modes, and is the least sure.

With the heat capacity C, the mean conductivity gives the diffusivity κ/C, which sets how fast a change of temperature spreads, and the effusivity √(κC), which sets how much heat a surface takes up.

| T (K) | κ (W/(m K)) | C (MJ/(m³ K)) | Diffusivity (mm²/s) | Effusivity (W √s/(m² K)) |
| --- | --- | --- | --- | --- |
| 100 | 0.566 | 1.11 | 0.510 | 790 |
| 300 | 0.328 | 1.28 | 0.256 | 650 |
| 600 | 0.268 | 1.31 | 0.206 | 590 |

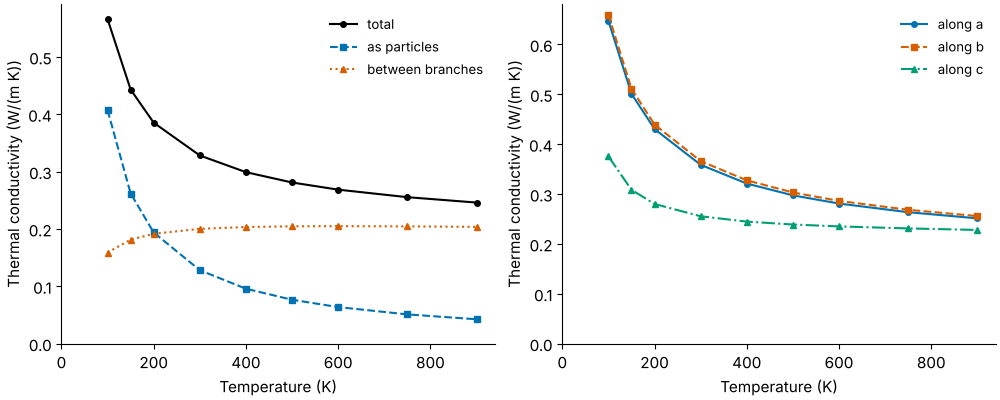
The lattice's thermal conductivity of F1, from the first run (on a mesh, with Lorentzian lines), as the mean over directions with its two parts (left), and in total along the conventional cell's axes (right).

#### Which phonons carry it

| Frequency (THz) | Particle conductivity at 300 K (mW/(m K)) |
| --- | --- |
| 0.00 to 0.49 | 52.9 |
| 0.49 to 0.97 | 44.2 |
| 0.97 to 1.46 | 17.5 |
| 1.46 to 1.94 | 6.0 |
| 1.94 to 2.43 | 3.2 |
| 2.43 to 2.91 | 0.8 |
| 2.91 to 3.40 | 0.8 |
| 3.40 to 3.88 | 0.5 |
| 3.88 to 4.37 | 0.6 |
| 4.37 to 4.85 | 0.6 |
| 4.85 to 5.34 | 0.6 |
| 5.34 to 5.82 | 0.0 |
| 5.82 to 6.31 | 0.0 |
| 6.31 to 6.79 | 0.0 |
| 6.79 to 7.28 | 0.0 |
| 7.28 to 7.76 | 0.0 |
| 7.76 to 8.25 | 0.0 |
| 8.25 to 8.73 | 0.0 |
| 8.73 to 9.22 | 0.0 |
| 9.22 to 9.70 | 0.1 |

| Mean free path up to (nm) | Share of the particle conductivity |
| --- | --- |
| 0.060 | 0.2% |
| 0.12 | 1.3% |
| 0.24 | 3.7% |
| 0.48 | 7.1% |
| 0.96 | 15.9% |
| 1.9 | 28.8% |
| 3.9 | 37.3% |
| 7.7 | 49.1% |
| 15 | 66.8% |
| 31 | 83.2% |
| 62 | 94.0% |
| 124 | 94.0% |

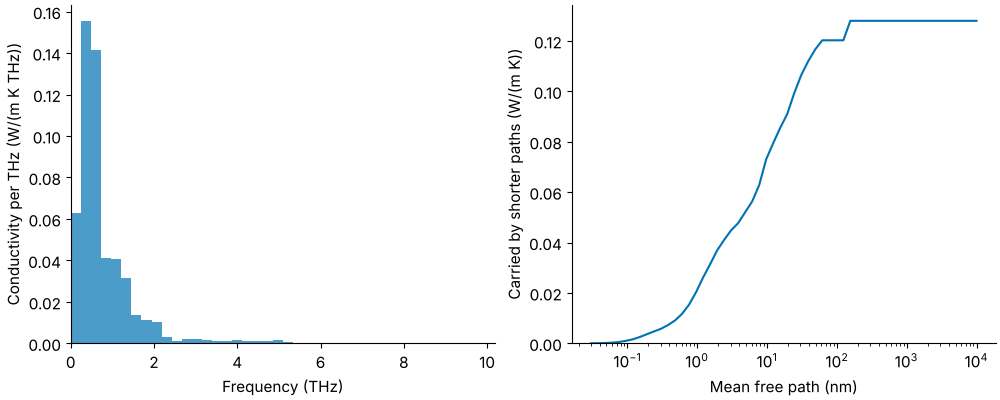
Which phonons of F1 carry the particle part of the conductivity at 300 K, by frequency (left) and accumulated over mean free path (right). Half of it comes from under 0.5 THz, and half from paths shorter than 7.9 nm.

Walls a distance L apart add a rate of about v/L to each mode. This is the mean conductivity with them, taking the terms between branches as unchanged, beside that of an isotopically pure crystal.

| T (K) | Large crystal | L = 10 nm | L = 30 nm | L = 100 nm | L = 1,000 nm | No isotopes |
| --- | --- | --- | --- | --- | --- | --- |
| 100 | 0.566 | 0.311 | 0.382 | 0.458 | 0.543 | 0.567 |
| 300 | 0.328 | 0.273 | 0.294 | 0.312 | 0.326 | 0.329 |
| 600 | 0.268 | 0.248 | 0.257 | 0.264 | 0.268 | 0.269 |

#### Convergence

At 300 K, as means over directions in W/(m K):

| Run | Wave vectors | Range of the constants (Å) | As particles | Between branches | Total |
| --- | --- | --- | --- | --- | --- |
| Main | 147 | 6.62 | 0.128 | 0.200 | 0.328 |
| Coarser mesh | 25 | 6.62 | 0.108 | 0.199 | 0.307 |
| Coarser mesh and shorter range | 25 | 5.43 | 0.118 | 0.199 | 0.316 |

The runs' differences give an error bar on the mean at 300 K. Where the finer mesh gives more, what a mesh misses is taken to go as its spacing.

| Source | Arithmetic | Change (W/(m K)) |
| --- | --- | --- |
| Mesh, carried on to an endless one | (0.328 − 0.307)/(∛(147/25) − 1) | 0.026 |
| Range of the constants | 0.316 − 0.307 | 0.009 |

The root of the sum of their squares is 0.028 W/(m K).

A finite mesh misses the longest sound waves, and relaxation times treat collisions that keep the crystal momentum as if they resisted the flow. Both tend to make the value too low, and leaving out four-phonon scattering and defects makes it too high.

### The polymorph's values

At 300 K the mean is 0.33 ± 0.03 W/(m K). That bar is the mean's alone, and covers the mesh and the range of the third-order constants, but those constants weren't tested against DFT for F1. It doesn't cover the harmonic supercell's size, four-phonon scattering, the shift of frequencies with temperature or defects, which may matter more.

At 300 K F1 conducts 0.359, 0.366 and 0.255 W/(m K) along its conventional axes a, b and c. Half of its particle part comes from mean free paths under 7.9 nm, and grains of 30 nm would bring the mean down to 0.294 W/(m K).

In F1 51% of the rms force at 300 K isn't harmonic, so its values at that temperature and above are rough. No separate long-range electric term is added to the phonons, so the splitting of longitudinal from transverse optical modes is missing at Γ and rough near it. The values are for a perfect crystal, and assume that the phase survives at each temperature.



## Powder patterns and thermal motion of polymorph F1

DFT here is VASP in r²SCAN+rVV10.

The phonons here are calculated in the learned interatomic potential that was used for the structure search.

A powder pattern is how a laboratory would recognise the phase. The lines' places follow from the cell by Bragg's law, λ = 2d sin θ, and their strengths from the structure factor F = Σ f·exp(−2π² g·U·g)·exp(2πi g·r), summed over the atoms. Here g is the reciprocal vector of length 1/d, r an atom's place, U its tensor of mean square displacements, and f its scattering strength. For X-rays f starts at the atomic number and falls with sin θ/λ, and for neutrons it's a fixed length, which doesn't grow with the atomic number. Both come from standard tables for neutral, natural atoms. The wavelength is set to λ = 1.5406 Å (copper Kα₁) throughout.

Polymorph F1's values are those of ordering F1-1432 (P1, 48 atoms) alone. It stands for 99% of the weight at 300 K, which is its own and that of any other orderings that weren't calculated and are assigned to it. It is periodic, so disorder among the sites isn't included.

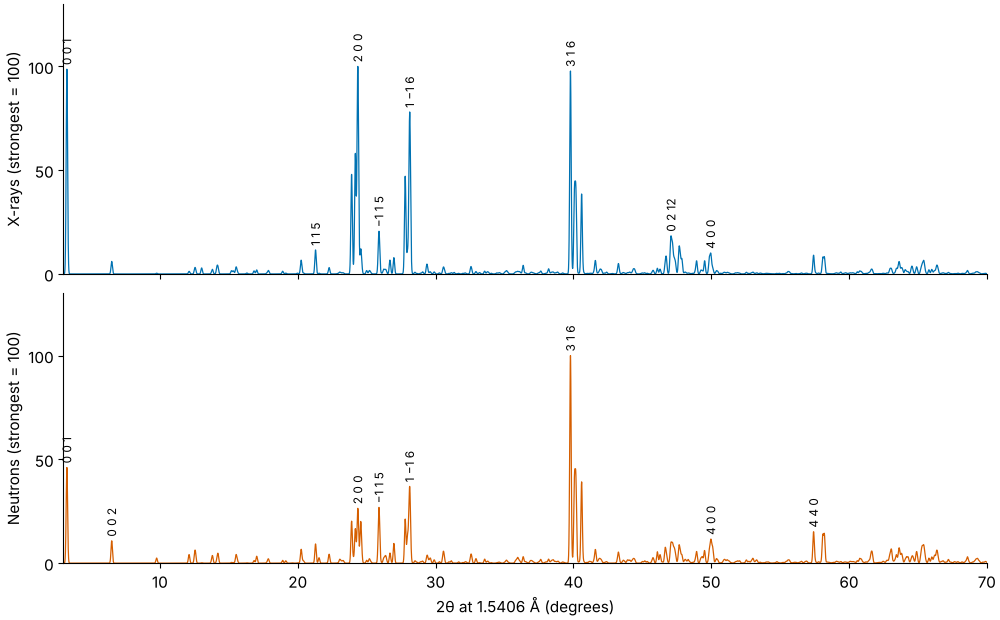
The calculated powder pattern of F1, for X-rays (top) and neutrons (bottom). Lines are given a full width of 0.12°, and some strong peaks are labelled, in the conventional cell of F1, by the reflection that adds the most at their top.

### Polymorph F1

DFT's static cell, in P1, has a = 7.736, b = 7.749 and c = 26.922 Å, with α = 89.3°, β = 89.3° and γ = 69.5°. The thermal strain comes from the learned potential's phonons in twelve strained cells. To first order it is the elastic compliance times Σ E·γ/V, where E is a mode's energy with its zero-point part, γ its Grüneisen tensor and V the volume. At 300 K that gives 0.74%, 0.77% and 0.89% along a, b and c. The cell then has a = 7.794, b = 7.809 and c = 27.161 Å, with α = 89.5°, β = 89.4° and γ = 69.4°, which is 2.4% larger in volume. The fractional coordinates are left as DFT's.

#### Thermal motion

An atom of mass m has U = Σ E·e·e*/(m·ω²), averaged over the mesh's wave vectors and summed over the branches, where E is a mode's energy with its zero-point part and e the atom's part of its eigenvector. These come from the learned potential's harmonic phonons, on a mesh of 10×10×2. A finite mesh misses a little of the longest waves' motion. At 300 K the distinct sites have the following, in Å², with B = 8π²U for the mean.

| Element and Wyckoff letter | x | y | z | Least U | Middle | Greatest | Mean U | B |
| --- | --- | --- | --- | --- | --- | --- | --- | --- |
| I a | 0.4070 | 0.4094 | 0.4659 | 0.0210 | 0.0219 | 0.0246 | 0.0225 | 1.78 |
| I a | 0.3852 | 0.8876 | 0.0493 | 0.0204 | 0.0314 | 0.0376 | 0.0298 | 2.35 |
| I a | 0.3766 | 0.8781 | 0.3760 | 0.0231 | 0.0251 | 0.0289 | 0.0257 | 2.03 |
| I a | 0.3831 | 0.8667 | 0.2113 | 0.0244 | 0.0274 | 0.0297 | 0.0272 | 2.15 |
| I a | 0.3993 | 0.4068 | 0.2996 | 0.0267 | 0.0320 | 0.0324 | 0.0304 | 2.40 |
| I a | 0.3953 | 0.3995 | 0.1309 | 0.0239 | 0.0269 | 0.0418 | 0.0309 | 2.44 |
| Na a | 0.6304 | 0.1277 | 0.0430 | 0.0274 | 0.0392 | 0.0477 | 0.0381 | 3.01 |
| Ag a | 0.2925 | 0.2476 | 0.2175 | 0.0399 | 0.0472 | 0.0570 | 0.0481 | 3.79 |
| Ag a | 0.2770 | 0.2639 | 0.3852 | 0.0371 | 0.0468 | 0.0502 | 0.0447 | 3.53 |
| Cu a | 0.2675 | 0.7711 | 0.4598 | 0.0318 | 0.0335 | 0.0371 | 0.0341 | 2.70 |
| Cu a | 0.2678 | 0.7662 | 0.2944 | 0.0357 | 0.0394 | 0.0405 | 0.0385 | 3.04 |
| Cu a | 0.2623 | 0.7615 | 0.1276 | 0.0322 | 0.0416 | 0.0435 | 0.0391 | 3.09 |
| I a | 0.3781 | 0.3799 | 0.9578 | 0.0255 | 0.0276 | 0.0291 | 0.0274 | 2.16 |
| I a | 0.4041 | 0.9086 | 0.5323 | 0.0194 | 0.0198 | 0.0280 | 0.0224 | 1.77 |
| I a | 0.3760 | 0.8783 | 0.8736 | 0.0239 | 0.0291 | 0.0301 | 0.0277 | 2.19 |
| I a | 0.3902 | 0.8983 | 0.6937 | 0.0232 | 0.0309 | 0.0368 | 0.0303 | 2.39 |
| I a | 0.3819 | 0.3806 | 0.7857 | 0.0259 | 0.0282 | 0.0294 | 0.0278 | 2.20 |
| I a | 0.4030 | 0.3958 | 0.6156 | 0.0214 | 0.0369 | 0.0390 | 0.0324 | 2.56 |
| Cu a | 0.2716 | 0.2716 | 0.5415 | 0.0296 | 0.0330 | 0.0393 | 0.0340 | 2.68 |
| Na a | 0.6372 | 0.1397 | 0.6993 | 0.0287 | 0.0357 | 0.0407 | 0.0351 | 2.77 |
| Ga a | 0.6323 | 0.1330 | 0.8712 | 0.0286 | 0.0289 | 0.0310 | 0.0295 | 2.33 |
| Na a | 0.1332 | 0.1238 | 0.9616 | 0.0327 | 0.0356 | 0.0416 | 0.0367 | 2.89 |
| Na a | 0.1355 | 0.1346 | 0.7863 | 0.0278 | 0.0405 | 0.0464 | 0.0383 | 3.02 |
| Ag a | 0.1312 | 0.1262 | 0.6181 | 0.0337 | 0.0486 | 0.0681 | 0.0501 | 3.96 |
| I a | 0.9054 | 0.9079 | 0.4650 | 0.0212 | 0.0219 | 0.0248 | 0.0226 | 1.79 |
| I a | 0.8781 | 0.3799 | 0.0415 | 0.0239 | 0.0345 | 0.0357 | 0.0313 | 2.48 |
| I a | 0.8865 | 0.3881 | 0.3857 | 0.0255 | 0.0309 | 0.0327 | 0.0297 | 2.35 |
| I a | 0.9005 | 0.4112 | 0.2235 | 0.0305 | 0.0347 | 0.0366 | 0.0339 | 2.68 |
| I a | 0.9068 | 0.8947 | 0.2962 | 0.0279 | 0.0300 | 0.0321 | 0.0300 | 2.37 |
| I a | 0.8990 | 0.8956 | 0.1330 | 0.0247 | 0.0278 | 0.0415 | 0.0313 | 2.47 |
| Ga a | 0.1257 | 0.6268 | 0.0416 | 0.0273 | 0.0343 | 0.0367 | 0.0328 | 2.59 |
| Li a | 0.7594 | 0.7838 | 0.2158 | 0.0360 | 0.0410 | 0.0467 | 0.0412 | 3.26 |
| Ag a | 0.7648 | 0.7789 | 0.3829 | 0.0379 | 0.0454 | 0.0503 | 0.0446 | 3.52 |
| Cu a | 0.7682 | 0.2691 | 0.4655 | 0.0311 | 0.0342 | 0.0386 | 0.0346 | 2.74 |
| Li a | 0.7744 | 0.2679 | 0.3024 | 0.0404 | 0.0426 | 0.0460 | 0.0430 | 3.40 |
| Ag a | 0.7907 | 0.2892 | 0.1384 | 0.0337 | 0.0592 | 0.0623 | 0.0518 | 4.09 |
| I a | 0.8786 | 0.8795 | 0.9575 | 0.0257 | 0.0272 | 0.0286 | 0.0272 | 2.15 |
| I a | 0.9060 | 0.4073 | 0.5372 | 0.0195 | 0.0204 | 0.0264 | 0.0221 | 1.74 |
| I a | 0.8852 | 0.3868 | 0.8733 | 0.0235 | 0.0305 | 0.0312 | 0.0284 | 2.24 |
| I a | 0.8906 | 0.3809 | 0.6954 | 0.0233 | 0.0295 | 0.0384 | 0.0304 | 2.40 |
| I a | 0.8875 | 0.8911 | 0.7858 | 0.0259 | 0.0285 | 0.0294 | 0.0279 | 2.21 |
| I a | 0.8907 | 0.9013 | 0.6153 | 0.0211 | 0.0359 | 0.0368 | 0.0313 | 2.47 |
| Cu a | 0.7667 | 0.7720 | 0.5407 | 0.0304 | 0.0326 | 0.0381 | 0.0337 | 2.66 |
| Ga a | 0.1376 | 0.6367 | 0.6958 | 0.0283 | 0.0336 | 0.0349 | 0.0323 | 2.55 |
| Na a | 0.1308 | 0.6319 | 0.8712 | 0.0268 | 0.0355 | 0.0392 | 0.0339 | 2.67 |
| Na a | 0.6209 | 0.6352 | 0.9613 | 0.0322 | 0.0368 | 0.0429 | 0.0373 | 2.95 |
| Ga a | 0.6367 | 0.6339 | 0.7853 | 0.0305 | 0.0365 | 0.0379 | 0.0350 | 2.76 |
| Ag a | 0.6341 | 0.6371 | 0.6205 | 0.0380 | 0.0507 | 0.0875 | 0.0587 | 4.64 |

| T (K) | Mean U of I | Mean U of Na | Mean U of Ag | Mean U of Cu | Mean U of Ga | Mean U of Li |
| --- | --- | --- | --- | --- | --- | --- |
| 0 | 0.0025 | 0.0065 | 0.0036 | 0.0038 | 0.0036 | 0.0099 |
| 100 | 0.0097 | 0.0136 | 0.0169 | 0.0124 | 0.0113 | 0.0180 |
| 200 | 0.0190 | 0.0248 | 0.0332 | 0.0240 | 0.0217 | 0.0295 |
| 300 | 0.0284 | 0.0365 | 0.0497 | 0.0357 | 0.0324 | 0.0421 |
| 400 | 0.0378 | 0.0484 | 0.0661 | 0.0475 | 0.0431 | 0.0551 |
| 600 | 0.0566 | 0.0722 | 0.0991 | 0.0710 | 0.0645 | 0.0815 |
| 900 | 0.0848 | 0.1081 | 0.1486 | 0.1065 | 0.0966 | 0.1214 |

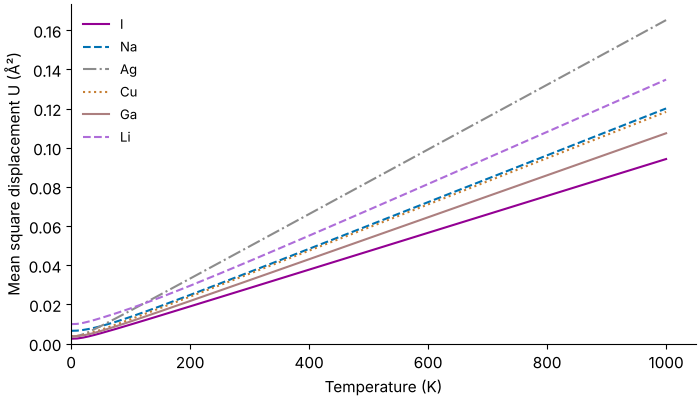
The harmonic mean square displacement along one direction in F1, averaged over directions and over each element's atoms. What remains at 0 K is zero-point motion.

#### The strongest X-ray line, worked through

For 0 0 1, d = 27.1594 Å, so 2θ = 3.25° and sin θ/λ = 0.0184 per Å. Each element's sum is over its atoms in the calculated cell of 48, and holds their phases and thermal factors.

| Element | f (electrons) | Sum, real part | Imaginary part |
| --- | --- | --- | --- |
| I | 52.85 | −0.690 | 0.152 |
| Na | 10.93 | 3.505 | −2.857 |
| Ag | 46.88 | −2.105 | 1.710 |
| Cu | 28.91 | −3.455 | 1.632 |
| Ga | 30.88 | 1.541 | −2.382 |
| Li | 2.95 | −0.110 | 1.921 |

Adding f times each sum gives |F| = 153.8 electrons. The line's strength is |F|² times the number of equivalent reflections, 2, times the Lorentz and polarisation factor (1 + cos²2θ)/(sin²θ·cos θ) = 2483.3. Neutrons have the same form without the factor 1 + cos²2θ.

#### Lines

From 2θ = 3.1° to 70°, 267 distinct reflections reach 1% of the strongest for X-rays or for neutrons. These are the 150 strongest. Reflections that overlap are listed apart.

| h k l | d (Å) | 2θ (°) | Equivalents | X-ray F (electrons) | X-ray strength (strongest = 100) | Neutron F (fm) | Neutron strength (strongest = 100) |
| --- | --- | --- | --- | --- | --- | --- | --- |
| 0 0 1 | 27.1594 | 3.25 | 2 | 153.8 | 100.0 | 20.2 | 100.0 |
| 0 0 2 | 13.5797 | 6.50 | 2 | 76.2 | 6.1 | 19.5 | 23.4 |
| 0 0 3 | 9.0531 | 9.76 | 2 | 27.5 | 0.4 | 14.0 | 5.3 |
| 1 0 0 | 7.2947 | 12.12 | 2 | 57.4 | 1.0 | 19.7 | 6.9 |
| 1 0 1 | 7.0597 | 12.53 | 2 | 73.4 | 1.5 | 21.2 | 7.5 |
| 1 0 −1 | 7.0304 | 12.58 | 2 | 78.0 | 1.7 | 21.5 | 7.6 |
| 0 0 4 | 6.7898 | 13.03 | 2 | 106.2 | 2.9 | 5.3 | 0.4 |
| 1 0 −2 | 6.4041 | 13.82 | 2 | 85.5 | 1.7 | 21.0 | 6.1 |
| 1 1 1 | 6.2585 | 14.14 | 2 | 116.9 | 3.0 | 15.4 | 3.1 |
| 1 1 −1 | 6.2253 | 14.22 | 2 | 111.9 | 2.7 | 26.7 | 9.2 |
| 1 0 3 | 5.7034 | 15.52 | 2 | 86.9 | 1.4 | 18.0 | 3.5 |
| 0 1 3 | 5.7016 | 15.53 | 2 | 100.3 | 1.8 | 21.1 | 4.9 |
| 1 1 3 | 5.2629 | 16.83 | 2 | 98.1 | 1.5 | 17.0 | 2.7 |
| 1 1 −3 | 5.2043 | 17.02 | 2 | 114.3 | 2.0 | 28.2 | 7.2 |
| 0 1 −4 | 4.9618 | 17.86 | 2 | 97.8 | 1.3 | 21.7 | 3.9 |
| 1 1 4 | 4.6903 | 18.91 | 2 | 104.3 | 1.3 | 19.9 | 2.9 |
| 1 1 −4 | 4.6350 | 19.13 | 2 | 58.4 | 0.4 | 18.3 | 2.4 |
| 1 −1 1 | 4.3838 | 20.24 | 2 | 184.5 | 3.6 | 33.3 | 7.2 |
| −1 1 1 | 4.3812 | 20.25 | 2 | 166.0 | 2.9 | 30.6 | 6.1 |
| 1 1 5 | 4.1695 | 21.29 | 2 | 351.7 | 11.7 | 58.5 | 20.1 |
| 1 1 −5 | 4.1210 | 21.55 | 2 | 63.2 | 0.4 | 31.4 | 5.7 |
| 1 −1 3 | 3.9899 | 22.26 | 2 | 145.0 | 1.8 | 31.4 | 5.3 |
| −1 1 3 | 3.9839 | 22.30 | 2 | 130.2 | 1.5 | 29.1 | 4.5 |
| 1 −1 4 | 3.7197 | 23.90 | 2 | 81.3 | 0.5 | 25.3 | 3.0 |
| 1 1 6 | 3.7191 | 23.91 | 2 | 791.1 | 46.6 | 88.5 | 36.7 |
| 1 2 −2 | 3.6995 | 24.04 | 2 | 132.9 | 1.3 | 27.8 | 3.6 |
| 1 1 −6 | 3.6777 | 24.18 | 2 | 894.8 | 58.2 | 87.9 | 35.5 |
| 0 2 0 | 3.6546 | 24.34 | 2 | 879.2 | 55.5 | 82.7 | 31.1 |
| 2 0 0 | 3.6473 | 24.38 | 2 | 903.1 | 58.3 | 85.8 | 33.3 |
| 0 2 1 | 3.6245 | 24.54 | 2 | 222.0 | 3.5 | 58.1 | 15.1 |
| 0 2 −1 | 3.6195 | 24.58 | 2 | 224.0 | 3.5 | 46.6 | 9.7 |
| 2 0 1 | 3.6188 | 24.58 | 2 | 245.9 | 4.2 | 62.7 | 17.5 |
| 2 0 −1 | 3.6109 | 24.63 | 2 | 217.5 | 3.3 | 44.4 | 8.7 |
| 1 −1 5 | 3.4412 | 25.87 | 2 | 414.6 | 10.8 | 87.8 | 31.1 |
| −1 1 5 | 3.4348 | 25.92 | 2 | 434.3 | 11.9 | 91.7 | 33.8 |
| 0 2 −3 | 3.3828 | 26.32 | 2 | 141.8 | 1.2 | 33.7 | 4.4 |
| 2 0 −3 | 3.3734 | 26.40 | 2 | 164.2 | 1.6 | 37.9 | 5.6 |
| 1 1 7 | 3.3373 | 26.69 | 2 | 326.8 | 6.3 | 49.3 | 9.2 |
| 1 1 −7 | 3.3024 | 26.98 | 2 | 371.8 | 8.0 | 74.5 | 20.7 |
| 2 2 0 | 3.2068 | 27.80 | 2 | 924.9 | 46.4 | 113.5 | 45.3 |
| 2 2 1 | 3.1890 | 27.96 | 2 | 416.3 | 9.3 | 81.9 | 23.4 |
| 2 2 −1 | 3.1802 | 28.03 | 2 | 208.7 | 2.3 | 62.0 | 13.3 |
| 1 −1 6 | 3.1730 | 28.10 | 2 | 931.3 | 45.9 | 114.6 | 45.3 |
| −1 1 6 | 3.1670 | 28.15 | 2 | 918.7 | 44.5 | 112.6 | 43.5 |
| 2 2 3 | 3.0341 | 29.41 | 2 | 201.0 | 1.9 | 40.9 | 5.3 |
| 2 2 −3 | 3.0115 | 29.64 | 2 | 106.1 | 0.5 | 31.2 | 3.0 |
| 1 1 −8 | 2.9859 | 29.90 | 2 | 145.4 | 1.0 | 33.6 | 3.5 |
| 1 −1 7 | 2.9245 | 30.54 | 2 | 198.4 | 1.7 | 48.9 | 7.1 |
| −1 1 7 | 2.9191 | 30.60 | 2 | 206.4 | 1.9 | 47.6 | 6.7 |
| 2 2 −5 | 2.7472 | 32.57 | 2 | 218.9 | 1.8 | 39.2 | 4.0 |
| 1 1 9 | 2.7431 | 32.62 | 2 | 167.4 | 1.1 | 39.9 | 4.1 |
| 1 −1 9 | 2.4981 | 35.92 | 2 | 143.6 | 0.6 | 35.8 | 2.8 |
| −1 1 9 | 2.4938 | 35.98 | 2 | 157.5 | 0.8 | 38.9 | 3.3 |
| 0 0 11 | 2.4690 | 36.36 | 2 | 364.9 | 4.0 | 55.4 | 6.5 |
| 1 3 6 | 2.2645 | 39.77 | 2 | 1189.4 | 35.2 | 205.9 | 76.8 |
| 0 0 12 | 2.2633 | 39.80 | 2 | 1119.4 | 31.2 | 195.3 | 69.0 |
| 3 1 6 | 2.2632 | 39.80 | 2 | 1186.3 | 35.0 | 205.1 | 76.1 |
| 1 3 −6 | 2.2478 | 40.08 | 2 | 1240.2 | 37.6 | 214.0 | 81.8 |
| 3 1 −6 | 2.2423 | 40.18 | 2 | 1245.3 | 37.7 | 214.8 | 82.1 |
| 2 −2 0 | 2.2204 | 40.60 | 2 | 1280.9 | 39.0 | 220.3 | 84.7 |
| 1 3 7 | 2.1698 | 41.59 | 2 | 362.2 | 3.0 | 61.7 | 6.4 |
| 3 1 7 | 2.1690 | 41.60 | 2 | 384.7 | 3.3 | 65.3 | 7.1 |
| 1 3 −7 | 2.1528 | 41.93 | 2 | 283.7 | 1.8 | 40.8 | 2.7 |
| 0 0 13 | 2.0892 | 43.27 | 2 | 444.1 | 4.1 | 69.7 | 7.6 |
| 0 2 −11 | 2.0410 | 44.35 | 2 | 313.0 | 1.9 | 45.7 | 3.1 |
| 2 0 −11 | 2.0368 | 44.44 | 2 | 320.2 | 2.0 | 48.6 | 3.5 |
| 3 3 −5 | 1.9813 | 45.76 | 2 | 202.9 | 0.7 | 46.0 | 3.0 |
| 2 2 11 | 1.9677 | 46.09 | 2 | 393.4 | 2.8 | 92.1 | 11.9 |
| 3 −1 5 | 1.9598 | 46.29 | 2 | 231.9 | 1.0 | 47.9 | 3.2 |
| −1 3 5 | 1.9597 | 46.29 | 2 | 251.9 | 1.1 | 53.2 | 3.9 |
| 2 2 −11 | 1.9452 | 46.66 | 2 | 462.0 | 3.7 | 100.9 | 13.9 |
| 3 3 6 | 1.9420 | 46.74 | 2 | 643.9 | 7.2 | 68.7 | 6.4 |
| 2 0 12 | 1.9303 | 47.04 | 2 | 632.7 | 6.8 | 69.5 | 6.5 |
| 0 2 12 | 1.9287 | 47.08 | 2 | 622.7 | 6.6 | 68.5 | 6.3 |
| 2 4 0 | 1.9278 | 47.10 | 2 | 608.0 | 6.3 | 84.1 | 9.5 |
| 4 2 0 | 1.9246 | 47.19 | 2 | 597.2 | 6.0 | 81.9 | 9.0 |
| 3 3 −6 | 1.9243 | 47.19 | 2 | 579.5 | 5.7 | 64.4 | 5.6 |
| 2 4 −1 | 1.9217 | 47.26 | 2 | 301.6 | 1.5 | 64.3 | 5.5 |
| 0 2 −12 | 1.9197 | 47.31 | 2 | 494.7 | 4.1 | 66.6 | 5.9 |
| 4 2 −1 | 1.9183 | 47.35 | 2 | 288.5 | 1.4 | 61.6 | 5.1 |
| 2 0 −12 | 1.9160 | 47.41 | 2 | 509.8 | 4.4 | 69.6 | 6.4 |
| 3 −1 6 | 1.9067 | 47.66 | 2 | 572.6 | 5.4 | 74.5 | 7.3 |
| −1 3 6 | 1.9062 | 47.67 | 2 | 597.1 | 5.9 | 79.6 | 8.4 |
| 1 −3 6 | 1.9031 | 47.75 | 2 | 665.0 | 7.3 | 78.4 | 8.1 |
| −3 1 6 | 1.8985 | 47.88 | 2 | 641.8 | 6.8 | 75.2 | 7.4 |
| 3 3 7 | 1.8819 | 48.32 | 2 | 126.0 | 0.3 | 48.9 | 3.1 |
| 3 3 −7 | 1.8631 | 48.84 | 2 | 243.5 | 0.9 | 44.7 | 2.5 |
| 2 2 12 | 1.8595 | 48.94 | 2 | 619.6 | 6.0 | 94.4 | 11.2 |
| 1 −3 7 | 1.8449 | 49.36 | 2 | 285.0 | 1.2 | 67.8 | 5.7 |
| −3 1 7 | 1.8403 | 49.49 | 2 | 248.6 | 0.9 | 60.6 | 4.6 |
| 2 2 −12 | 1.8389 | 49.53 | 2 | 613.8 | 5.7 | 88.0 | 9.6 |
| 0 4 0 | 1.8273 | 49.87 | 2 | 689.1 | 7.1 | 100.0 | 12.2 |
| 0 4 1 | 1.8238 | 49.97 | 2 | 290.0 | 1.3 | 67.6 | 5.6 |
| 4 0 0 | 1.8237 | 49.97 | 2 | 703.9 | 7.4 | 102.8 | 12.9 |
| 0 4 −1 | 1.8225 | 50.00 | 2 | 152.0 | 0.3 | 55.3 | 3.7 |
| 4 0 1 | 1.8206 | 50.06 | 2 | 289.3 | 1.2 | 70.2 | 6.0 |
| 2 0 13 | 1.8194 | 50.10 | 2 | 274.0 | 1.1 | 63.8 | 4.9 |
| 4 0 −1 | 1.8186 | 50.12 | 2 | 125.1 | 0.2 | 48.9 | 2.9 |
| 0 2 13 | 1.8178 | 50.14 | 2 | 249.4 | 0.9 | 59.4 | 4.3 |
| 0 2 −13 | 1.8097 | 50.38 | 2 | 261.0 | 1.0 | 45.3 | 2.5 |
| 2 −2 11 | 1.6525 | 55.57 | 2 | 283.7 | 0.9 | 50.1 | 2.6 |
| 4 4 0 | 1.6034 | 57.43 | 2 | 885.1 | 8.5 | 176.2 | 30.2 |
| 4 4 1 | 1.6017 | 57.49 | 2 | 262.0 | 0.7 | 59.0 | 3.4 |
| 2 −2 12 | 1.5865 | 58.10 | 2 | 837.6 | 7.4 | 167.4 | 26.8 |
| −2 2 12 | 1.5835 | 58.22 | 2 | 848.7 | 7.6 | 170.0 | 27.6 |
| 2 −2 13 | 1.5230 | 60.77 | 2 | 345.6 | 1.1 | 62.5 | 3.5 |
| −2 2 13 | 1.5201 | 60.89 | 2 | 316.9 | 1.0 | 56.5 | 2.8 |
| 1 −1 17 | 1.5042 | 61.61 | 2 | 398.7 | 1.5 | 94.3 | 7.8 |
| −1 1 17 | 1.5024 | 61.69 | 2 | 399.9 | 1.5 | 95.4 | 8.0 |
| 2 4 12 | 1.4748 | 62.97 | 2 | 350.4 | 1.1 | 65.8 | 3.7 |
| 4 2 12 | 1.4746 | 62.98 | 2 | 345.8 | 1.1 | 63.7 | 3.4 |
| 4 0 11 | 1.4728 | 63.07 | 2 | 297.9 | 0.8 | 78.4 | 5.2 |
| 1 1 18 | 1.4727 | 63.08 | 2 | 285.4 | 0.7 | 57.2 | 2.8 |
| 0 4 11 | 1.4725 | 63.09 | 2 | 303.6 | 0.8 | 81.2 | 5.6 |
| 0 4 −11 | 1.4652 | 63.44 | 2 | 338.6 | 1.0 | 84.0 | 5.9 |
| 1 5 6 | 1.4626 | 63.56 | 2 | 491.4 | 2.1 | 58.3 | 2.8 |
| 4 0 −11 | 1.4611 | 63.63 | 2 | 357.4 | 1.1 | 89.3 | 6.7 |
| 5 1 6 | 1.4610 | 63.64 | 2 | 515.9 | 2.3 | 62.2 | 3.2 |
| 2 4 −12 | 1.4605 | 63.66 | 2 | 458.7 | 1.8 | 62.4 | 3.3 |
| 3 5 5 | 1.4580 | 63.78 | 2 | 218.3 | 0.4 | 66.2 | 3.6 |
| 4 2 −12 | 1.4579 | 63.79 | 2 | 452.8 | 1.8 | 61.8 | 3.2 |
| 5 3 5 | 1.4566 | 63.85 | 2 | 212.4 | 0.4 | 64.1 | 3.4 |
| 5 1 −6 | 1.4522 | 64.07 | 2 | 475.1 | 1.9 | 59.2 | 2.9 |
| 3 5 −5 | 1.4501 | 64.17 | 2 | 347.4 | 1.0 | 83.0 | 5.7 |
| 5 3 −5 | 1.4478 | 64.29 | 2 | 351.6 | 1.0 | 84.7 | 5.9 |
| 2 −4 0 | 1.4430 | 64.53 | 2 | 502.8 | 2.1 | 62.0 | 3.1 |
| 4 −2 0 | 1.4416 | 64.60 | 2 | 535.4 | 2.4 | 68.1 | 3.8 |
| 3 5 6 | 1.4362 | 64.87 | 2 | 478.8 | 1.9 | 81.1 | 5.3 |
| 5 3 6 | 1.4350 | 64.93 | 2 | 494.4 | 2.0 | 84.2 | 5.7 |
| 1 −1 18 | 1.4295 | 65.21 | 2 | 435.1 | 1.5 | 73.1 | 4.3 |
| 3 −3 5 | 1.4288 | 65.25 | 2 | 206.2 | 0.3 | 61.5 | 3.0 |
| −1 1 18 | 1.4278 | 65.30 | 2 | 424.0 | 1.5 | 70.8 | 4.0 |
| −3 3 5 | 1.4275 | 65.32 | 2 | 229.3 | 0.4 | 68.4 | 3.8 |
| 3 5 −6 | 1.4271 | 65.33 | 2 | 488.6 | 1.9 | 78.1 | 4.9 |
| 4 0 12 | 1.4258 | 65.40 | 2 | 502.1 | 2.1 | 85.2 | 5.8 |
| 0 4 12 | 1.4254 | 65.42 | 2 | 476.4 | 1.8 | 80.0 | 5.1 |
| 5 3 −6 | 1.4249 | 65.45 | 2 | 493.4 | 2.0 | 79.1 | 5.0 |
| 0 4 −12 | 1.4182 | 65.80 | 2 | 499.3 | 2.0 | 80.2 | 5.1 |
| 4 0 −12 | 1.4143 | 66.00 | 2 | 486.7 | 1.9 | 77.2 | 4.7 |
| 3 5 7 | 1.4115 | 66.15 | 2 | 264.2 | 0.6 | 58.6 | 2.7 |
| 5 3 7 | 1.4104 | 66.21 | 2 | 253.7 | 0.5 | 57.3 | 2.6 |
| 2 4 −13 | 1.4099 | 66.24 | 2 | 303.3 | 0.7 | 68.1 | 3.7 |
| 3 −3 6 | 1.4077 | 66.35 | 2 | 567.4 | 2.5 | 92.4 | 6.7 |
| 4 2 −13 | 1.4075 | 66.36 | 2 | 291.8 | 0.7 | 65.3 | 3.4 |
| −3 3 6 | 1.4061 | 66.43 | 2 | 551.1 | 2.4 | 88.7 | 6.2 |
| 1 1 −19 | 1.3917 | 67.21 | 2 | 275.3 | 0.6 | 61.0 | 2.9 |
| 3 1 17 | 1.3673 | 68.58 | 2 | 346.5 | 0.9 | 66.1 | 3.3 |
| 1 3 17 | 1.3667 | 68.61 | 2 | 336.6 | 0.8 | 64.6 | 3.1 |
| 1 3 −17 | 1.3564 | 69.21 | 2 | 338.2 | 0.8 | 64.6 | 3.1 |
| 3 1 −17 | 1.3543 | 69.33 | 2 | 325.0 | 0.8 | 61.6 | 2.8 |

### Limits

As a test, six supercells were drawn from the harmonic phonons' own distribution of displacements, with zero-point motion. This is the rms force that the harmonic constants miss in them, as a share of the whole, at the first of 100, 300 and 600 K where it passes 40%. The test's supercell is smaller than the phonons', and has harmonic constants of its own. A large share need not shift an element's mean frequency much.

| T (K) | All atoms of F1 | I | Na | Ag | Cu | Ga | Li |
| --- | --- | --- | --- | --- | --- | --- | --- |
| 300 | 51% | 47% | 45% | 65% | 53% | 37% | 41% |

Texture, absorption, anomalous scattering and diffuse scattering are left out. Each ordering is periodic, so lines that come only from its order would be weaker, broader or absent in a disordered sample. In F1 51% of the rms force at 300 K isn't harmonic, so its values at that temperature and above are rough. No separate long-range electric term is added to the phonons, so the splitting of longitudinal from transverse optical modes is missing at Γ and rough near it.

## Local structure and the atoms' vibrations of polymorph F1

The phonons here are calculated in the learned interatomic potential that was used for the structure search.

Total scattering and X-ray absorption fine structure see distances between atoms, blurred by vibration. Neighbours tend to move together, so the blur is less than their separate motions would give. For two atoms joined by the unit vector d, the mean square relative displacement is σ² = d·U₁·d + d·U₂·d − 2⟨(d·u₁)(d·u₂)⟩, where U is an atom's own mean square displacement and the last term is summed over all the phonons with their phases.

Polymorph F1's values are those of ordering F1-1432 (P1, 48 atoms) alone. It stands for 99% of the weight at 300 K, which is its own and that of any other orderings that weren't calculated and are assigned to it. It is periodic, so disorder among the sites isn't included.

### Polymorph F1

The phonons are the learned potential's, from a supercell of 1152 atoms and a mesh of 10×10×2 wave vectors. Distances are those of its static structure, with no thermal expansion.

#### Near contacts

Each row is a set of contacts that symmetry makes equal, in the first shell of its two elements. Two elements are listed if their shortest distance is within 1.25 times the larger of their nearest-neighbour distances. A shell ends at the widest gap in their distances that begins within 1.35 times the shortest. σ² is in Å². The last column is the share of the two atoms' separate motion at 300 K that their moving together removes.

| Pair | Length (Å) | In the primitive cell | σ² at 20 K | σ² at 100 K | σ² at 200 K | σ² at 300 K | σ² at 450 K | σ² at 600 K | Correlation |
| --- | --- | --- | --- | --- | --- | --- | --- | --- | --- |
| Li–I | 2.694 | 1 | 0.0085 | 0.0092 | 0.0117 | 0.0152 | 0.0212 | 0.0275 | 79% |
| Li–I | 2.697 | 1 | 0.0088 | 0.0093 | 0.0119 | 0.0155 | 0.0216 | 0.0281 | 81% |
| Li–I | 2.697 | 1 | 0.0086 | 0.0093 | 0.0119 | 0.0155 | 0.0216 | 0.0280 | 76% |
| Li–I | 2.700 | 1 | 0.0087 | 0.0093 | 0.0120 | 0.0157 | 0.0219 | 0.0284 | 81% |
| Li–I | 2.702 | 1 | 0.0085 | 0.0092 | 0.0118 | 0.0155 | 0.0216 | 0.0280 | 79% |
| Li–I | 2.703 | 1 | 0.0087 | 0.0094 | 0.0120 | 0.0157 | 0.0219 | 0.0284 | 79% |
| Li–I | 2.721 | 1 | 0.0090 | 0.0098 | 0.0127 | 0.0167 | 0.0235 | 0.0305 | 77% |
| Li–I | 2.733 | 1 | 0.0090 | 0.0098 | 0.0129 | 0.0170 | 0.0238 | 0.0310 | 75% |
| Na–Ag | 3.368 | 1 | 0.0081 | 0.0159 | 0.0288 | 0.0423 | 0.0629 | 0.0836 | 38% |
| Na–I | 3.081 | 1 | 0.0059 | 0.0082 | 0.0136 | 0.0196 | 0.0288 | 0.0381 | 63% |
| Na–I | 3.102 | 1 | 0.0062 | 0.0088 | 0.0148 | 0.0213 | 0.0314 | 0.0416 | 69% |
| Na–I | 3.113 | 1 | 0.0062 | 0.0088 | 0.0147 | 0.0212 | 0.0313 | 0.0414 | 59% |
| Na–I | 3.114 | 1 | 0.0063 | 0.0092 | 0.0155 | 0.0223 | 0.0330 | 0.0437 | 69% |
| Na–I | 3.116 | 1 | 0.0061 | 0.0089 | 0.0149 | 0.0215 | 0.0317 | 0.0420 | 57% |
| Na–I | 3.117 | 1 | 0.0063 | 0.0091 | 0.0153 | 0.0221 | 0.0325 | 0.0431 | 68% |
| Na–I | 3.118 | 1 | 0.0063 | 0.0091 | 0.0153 | 0.0221 | 0.0326 | 0.0432 | 67% |
| Na–I | 3.124 | 1 | 0.0063 | 0.0094 | 0.0160 | 0.0231 | 0.0341 | 0.0452 | 57% |
| Na–I | 3.127 | 1 | 0.0062 | 0.0091 | 0.0154 | 0.0222 | 0.0328 | 0.0434 | 56% |
| Na–I | 3.129 | 1 | 0.0063 | 0.0095 | 0.0162 | 0.0235 | 0.0347 | 0.0460 | 56% |
| Na–I | 3.159 | 1 | 0.0065 | 0.0099 | 0.0170 | 0.0247 | 0.0364 | 0.0483 | 53% |
| Na–I | 3.174 | 1 | 0.0067 | 0.0109 | 0.0189 | 0.0275 | 0.0406 | 0.0539 | 51% |
| Na–I | 3.182 | 1 | 0.0071 | 0.0111 | 0.0192 | 0.0280 | 0.0415 | 0.0550 | 52% |
| Na–I | 3.183 | 1 | 0.0071 | 0.0115 | 0.0202 | 0.0294 | 0.0435 | 0.0578 | 56% |
| Na–I | 3.189 | 1 | 0.0071 | 0.0118 | 0.0207 | 0.0302 | 0.0447 | 0.0593 | 54% |
| Na–I | 3.190 | 1 | 0.0072 | 0.0118 | 0.0208 | 0.0303 | 0.0449 | 0.0596 | 55% |
| Na–I | 3.190 | 1 | 0.0072 | 0.0113 | 0.0198 | 0.0288 | 0.0427 | 0.0566 | 51% |
| Na–I | 3.193 | 1 | 0.0077 | 0.0123 | 0.0218 | 0.0318 | 0.0471 | 0.0625 | 54% |
| Na–I | 3.196 | 1 | 0.0072 | 0.0120 | 0.0211 | 0.0308 | 0.0457 | 0.0606 | 53% |
| Na–I | 3.198 | 1 | 0.0075 | 0.0119 | 0.0208 | 0.0304 | 0.0450 | 0.0597 | 59% |
| Na–I | 3.199 | 1 | 0.0073 | 0.0115 | 0.0201 | 0.0293 | 0.0434 | 0.0576 | 50% |
| Na–I | 3.201 | 1 | 0.0073 | 0.0116 | 0.0203 | 0.0296 | 0.0439 | 0.0582 | 49% |
| Na–I | 3.207 | 1 | 0.0075 | 0.0121 | 0.0213 | 0.0312 | 0.0462 | 0.0613 | 53% |
| Na–I | 3.208 | 1 | 0.0076 | 0.0122 | 0.0215 | 0.0314 | 0.0465 | 0.0618 | 52% |
| Na–I | 3.209 | 1 | 0.0081 | 0.0133 | 0.0236 | 0.0346 | 0.0513 | 0.0681 | 53% |
| Na–I | 3.209 | 1 | 0.0076 | 0.0122 | 0.0216 | 0.0315 | 0.0467 | 0.0620 | 53% |
| Na–I | 3.210 | 1 | 0.0077 | 0.0124 | 0.0219 | 0.0320 | 0.0475 | 0.0631 | 58% |
| Na–I | 3.210 | 1 | 0.0076 | 0.0123 | 0.0217 | 0.0317 | 0.0470 | 0.0624 | 52% |
| Na–I | 3.218 | 1 | 0.0082 | 0.0135 | 0.0240 | 0.0352 | 0.0522 | 0.0694 | 53% |
| Na–I | 3.219 | 1 | 0.0080 | 0.0132 | 0.0234 | 0.0342 | 0.0508 | 0.0674 | 52% |
| Na–I | 3.271 | 1 | 0.0085 | 0.0153 | 0.0276 | 0.0406 | 0.0603 | 0.0801 | 45% |
| Na–I | 3.272 | 1 | 0.0085 | 0.0154 | 0.0278 | 0.0409 | 0.0607 | 0.0807 | 44% |
| Na–I | 3.283 | 1 | 0.0086 | 0.0153 | 0.0276 | 0.0405 | 0.0602 | 0.0799 | 46% |
| Na–I | 3.289 | 1 | 0.0082 | 0.0145 | 0.0260 | 0.0382 | 0.0567 | 0.0753 | 43% |
| Na–I | 3.313 | 1 | 0.0090 | 0.0168 | 0.0306 | 0.0450 | 0.0669 | 0.0889 | 42% |
| Na–I | 3.328 | 1 | 0.0089 | 0.0166 | 0.0302 | 0.0444 | 0.0661 | 0.0878 | 38% |
| Ga–Cu | 3.191 | 1 | 0.0067 | 0.0155 | 0.0293 | 0.0434 | 0.0648 | 0.0862 | 34% |
| Cu–Ag | 2.830 | 1 | 0.0049 | 0.0102 | 0.0190 | 0.0281 | 0.0419 | 0.0558 | 57% |
| Cu–Ag | 2.833 | 1 | 0.0050 | 0.0106 | 0.0198 | 0.0293 | 0.0437 | 0.0581 | 58% |
| Cu–I | 2.600 | 1 | 0.0029 | 0.0040 | 0.0068 | 0.0098 | 0.0144 | 0.0191 | 82% |
| Cu–I | 2.604 | 1 | 0.0030 | 0.0041 | 0.0069 | 0.0100 | 0.0148 | 0.0196 | 82% |
| Cu–I | 2.625 | 1 | 0.0032 | 0.0047 | 0.0081 | 0.0118 | 0.0174 | 0.0231 | 82% |
| Cu–I | 2.626 | 1 | 0.0032 | 0.0047 | 0.0081 | 0.0118 | 0.0174 | 0.0230 | 83% |
| Cu–I | 2.628 | 1 | 0.0032 | 0.0048 | 0.0082 | 0.0119 | 0.0175 | 0.0233 | 79% |
| Cu–I | 2.628 | 1 | 0.0032 | 0.0047 | 0.0080 | 0.0116 | 0.0172 | 0.0228 | 82% |
| Cu–I | 2.628 | 1 | 0.0032 | 0.0048 | 0.0082 | 0.0119 | 0.0176 | 0.0234 | 79% |
| Cu–I | 2.630 | 1 | 0.0033 | 0.0048 | 0.0084 | 0.0122 | 0.0180 | 0.0238 | 80% |
| Cu–I | 2.631 | 1 | 0.0033 | 0.0049 | 0.0086 | 0.0124 | 0.0184 | 0.0244 | 79% |
| Cu–I | 2.631 | 1 | 0.0033 | 0.0050 | 0.0086 | 0.0125 | 0.0186 | 0.0246 | 76% |
| Cu–I | 2.632 | 1 | 0.0033 | 0.0049 | 0.0084 | 0.0122 | 0.0180 | 0.0239 | 78% |
| Cu–I | 2.632 | 1 | 0.0033 | 0.0049 | 0.0084 | 0.0122 | 0.0180 | 0.0239 | 78% |
| Cu–I | 2.632 | 1 | 0.0032 | 0.0048 | 0.0083 | 0.0120 | 0.0177 | 0.0235 | 81% |
| Cu–I | 2.636 | 1 | 0.0033 | 0.0049 | 0.0085 | 0.0124 | 0.0183 | 0.0243 | 77% |
| Cu–I | 2.640 | 1 | 0.0034 | 0.0051 | 0.0088 | 0.0128 | 0.0189 | 0.0251 | 79% |
| Cu–I | 2.642 | 1 | 0.0031 | 0.0045 | 0.0077 | 0.0112 | 0.0165 | 0.0218 | 78% |
| Cu–I | 2.644 | 1 | 0.0034 | 0.0053 | 0.0093 | 0.0136 | 0.0202 | 0.0268 | 74% |
| Cu–I | 2.644 | 1 | 0.0031 | 0.0046 | 0.0079 | 0.0115 | 0.0170 | 0.0226 | 79% |
| Cu–I | 2.652 | 1 | 0.0035 | 0.0058 | 0.0102 | 0.0149 | 0.0221 | 0.0294 | 74% |
| Cu–I | 2.654 | 1 | 0.0036 | 0.0059 | 0.0104 | 0.0151 | 0.0225 | 0.0298 | 73% |
| Cu–I | 2.656 | 1 | 0.0036 | 0.0059 | 0.0105 | 0.0154 | 0.0229 | 0.0304 | 73% |
| Cu–I | 2.656 | 1 | 0.0036 | 0.0059 | 0.0105 | 0.0153 | 0.0227 | 0.0302 | 73% |
| Cu–I | 2.670 | 1 | 0.0037 | 0.0061 | 0.0108 | 0.0159 | 0.0235 | 0.0313 | 78% |
| Cu–I | 2.674 | 1 | 0.0038 | 0.0063 | 0.0112 | 0.0163 | 0.0243 | 0.0322 | 76% |
| Ga–I | 3.120 | 1 | 0.0039 | 0.0068 | 0.0122 | 0.0180 | 0.0267 | 0.0355 | 73% |
| Ga–I | 3.131 | 1 | 0.0039 | 0.0069 | 0.0124 | 0.0183 | 0.0272 | 0.0362 | 72% |
| Ga–I | 3.160 | 1 | 0.0042 | 0.0078 | 0.0143 | 0.0211 | 0.0313 | 0.0417 | 65% |
| Ga–I | 3.167 | 1 | 0.0043 | 0.0079 | 0.0144 | 0.0213 | 0.0316 | 0.0421 | 65% |
| Ga–I | 3.167 | 1 | 0.0042 | 0.0078 | 0.0143 | 0.0210 | 0.0313 | 0.0416 | 65% |
| Ga–I | 3.196 | 1 | 0.0043 | 0.0081 | 0.0150 | 0.0221 | 0.0329 | 0.0438 | 62% |
| Ga–I | 3.197 | 1 | 0.0043 | 0.0081 | 0.0148 | 0.0218 | 0.0325 | 0.0432 | 62% |
| Ga–I | 3.213 | 1 | 0.0043 | 0.0081 | 0.0150 | 0.0221 | 0.0329 | 0.0438 | 61% |
| Ga–I | 3.215 | 1 | 0.0043 | 0.0080 | 0.0146 | 0.0216 | 0.0321 | 0.0427 | 59% |
| Ga–I | 3.222 | 1 | 0.0044 | 0.0084 | 0.0154 | 0.0228 | 0.0339 | 0.0451 | 60% |
| Ga–I | 3.249 | 1 | 0.0046 | 0.0091 | 0.0169 | 0.0250 | 0.0372 | 0.0495 | 53% |
| Ga–I | 3.253 | 1 | 0.0053 | 0.0115 | 0.0217 | 0.0321 | 0.0479 | 0.0638 | 53% |
| Ga–I | 3.257 | 1 | 0.0051 | 0.0106 | 0.0200 | 0.0296 | 0.0442 | 0.0588 | 48% |
| Ga–I | 3.257 | 1 | 0.0051 | 0.0106 | 0.0200 | 0.0296 | 0.0441 | 0.0587 | 48% |
| Ga–I | 3.271 | 1 | 0.0046 | 0.0093 | 0.0173 | 0.0255 | 0.0381 | 0.0506 | 59% |
| Ga–I | 3.277 | 1 | 0.0048 | 0.0095 | 0.0178 | 0.0263 | 0.0392 | 0.0521 | 50% |
| Ga–I | 3.277 | 1 | 0.0053 | 0.0116 | 0.0219 | 0.0324 | 0.0484 | 0.0644 | 51% |
| Ga–I | 3.282 | 1 | 0.0044 | 0.0085 | 0.0157 | 0.0231 | 0.0345 | 0.0459 | 61% |
| Ga–I | 3.285 | 1 | 0.0047 | 0.0095 | 0.0177 | 0.0262 | 0.0391 | 0.0520 | 58% |
| Ga–I | 3.293 | 1 | 0.0046 | 0.0091 | 0.0168 | 0.0249 | 0.0370 | 0.0493 | 52% |
| Ga–I | 3.310 | 1 | 0.0054 | 0.0121 | 0.0230 | 0.0341 | 0.0508 | 0.0677 | 52% |
| Ga–I | 3.322 | 1 | 0.0046 | 0.0093 | 0.0173 | 0.0255 | 0.0380 | 0.0506 | 58% |
| Ga–I | 3.342 | 1 | 0.0056 | 0.0127 | 0.0241 | 0.0358 | 0.0535 | 0.0712 | 50% |
| Ga–I | 3.355 | 1 | 0.0053 | 0.0120 | 0.0227 | 0.0336 | 0.0502 | 0.0668 | 42% |
| Ag–I | 2.736 | 1 | 0.0022 | 0.0030 | 0.0051 | 0.0073 | 0.0108 | 0.0143 | 89% |
| Ag–I | 2.791 | 1 | 0.0026 | 0.0042 | 0.0074 | 0.0108 | 0.0161 | 0.0213 | 85% |
| Ag–I | 2.796 | 1 | 0.0027 | 0.0044 | 0.0079 | 0.0115 | 0.0171 | 0.0227 | 84% |
| Ag–I | 2.805 | 1 | 0.0027 | 0.0045 | 0.0081 | 0.0118 | 0.0176 | 0.0233 | 81% |
| Ag–I | 2.807 | 1 | 0.0028 | 0.0048 | 0.0086 | 0.0126 | 0.0186 | 0.0248 | 85% |
| Ag–I | 2.808 | 1 | 0.0027 | 0.0046 | 0.0082 | 0.0120 | 0.0178 | 0.0236 | 85% |
| Ag–I | 2.810 | 1 | 0.0027 | 0.0046 | 0.0082 | 0.0121 | 0.0179 | 0.0238 | 81% |
| Ag–I | 2.813 | 1 | 0.0027 | 0.0047 | 0.0084 | 0.0124 | 0.0184 | 0.0244 | 82% |
| Ag–I | 2.813 | 1 | 0.0027 | 0.0047 | 0.0084 | 0.0122 | 0.0182 | 0.0241 | 84% |
| Ag–I | 2.814 | 1 | 0.0028 | 0.0046 | 0.0083 | 0.0122 | 0.0181 | 0.0240 | 84% |
| Ag–I | 2.815 | 1 | 0.0028 | 0.0050 | 0.0091 | 0.0133 | 0.0198 | 0.0263 | 82% |
| Ag–I | 2.816 | 1 | 0.0028 | 0.0047 | 0.0085 | 0.0124 | 0.0185 | 0.0245 | 84% |
| Ag–I | 2.820 | 1 | 0.0028 | 0.0048 | 0.0087 | 0.0127 | 0.0189 | 0.0251 | 82% |
| Ag–I | 2.820 | 1 | 0.0028 | 0.0048 | 0.0087 | 0.0127 | 0.0189 | 0.0251 | 86% |
| Ag–I | 2.859 | 1 | 0.0032 | 0.0063 | 0.0115 | 0.0170 | 0.0253 | 0.0336 | 82% |
| Ag–I | 2.873 | 1 | 0.0034 | 0.0067 | 0.0124 | 0.0183 | 0.0272 | 0.0362 | 81% |
| Ag–I | 2.918 | 1 | 0.0038 | 0.0081 | 0.0152 | 0.0226 | 0.0337 | 0.0448 | 75% |
| Ag–I | 2.919 | 1 | 0.0038 | 0.0085 | 0.0159 | 0.0236 | 0.0352 | 0.0468 | 77% |
| Ag–I | 2.950 | 1 | 0.0039 | 0.0081 | 0.0153 | 0.0226 | 0.0337 | 0.0449 | 71% |
| Ag–I | 2.966 | 1 | 0.0041 | 0.0092 | 0.0174 | 0.0258 | 0.0384 | 0.0512 | 69% |
| Ag–I | 2.997 | 1 | 0.0045 | 0.0107 | 0.0203 | 0.0302 | 0.0451 | 0.0600 | 66% |
| Ag–I | 3.015 | 1 | 0.0050 | 0.0129 | 0.0249 | 0.0370 | 0.0553 | 0.0737 | 63% |
| Ag–I | 3.119 | 1 | 0.0053 | 0.0148 | 0.0286 | 0.0426 | 0.0637 | 0.0849 | 34% |
| Ag–I | 3.125 | 1 | 0.0055 | 0.0159 | 0.0307 | 0.0458 | 0.0685 | 0.0912 | 34% |
| Ag–I | 3.155 | 1 | 0.0056 | 0.0165 | 0.0319 | 0.0476 | 0.0711 | 0.0948 | 30% |
| Ag–I | 3.197 | 1 | 0.0066 | 0.0208 | 0.0405 | 0.0605 | 0.0906 | 0.1207 | 26% |
| Ag–I | 3.399 | 1 | 0.0091 | 0.0327 | 0.0643 | 0.0962 | 0.1441 | 0.1921 | 0% |
| Ag–I | 3.542 | 1 | 0.0085 | 0.0300 | 0.0590 | 0.0881 | 0.1320 | 0.1759 | 4% |

Where a shell is narrow, a measurement sees its thermal σ² and the static variance of its lengths added together. By kind, and split at any gap of over 0.2 Å, these are:

| Pair | Contacts in the primitive cell | Mean length (Å) | Static variance (Å²) | Thermal σ² at 20 K (Å²) | At 300 K | Range of lengths (Å) | Range of σ² at 300 K |
| --- | --- | --- | --- | --- | --- | --- | --- |
| Li–I | 8 | 2.706 | 0.0002 | 0.0087 | 0.0158 | 2.694 to 2.733 | 0.0152 to 0.0170 |
| Na–Ag | 1 | 3.368 | 0.0000 | 0.0081 | 0.0423 | 3.368 to 3.368 | 0.0423 to 0.0423 |
| Na–I | 36 | 3.190 | 0.0036 | 0.0073 | 0.0300 | 3.081 to 3.328 | 0.0196 to 0.0450 |
| Ga–Cu | 1 | 3.191 | 0.0000 | 0.0067 | 0.0434 | 3.191 to 3.191 | 0.0434 to 0.0434 |
| Cu–Ag | 2 | 2.832 | 0.0000 | 0.0050 | 0.0287 | 2.830 to 2.833 | 0.0281 to 0.0293 |
| Cu–I | 24 | 2.637 | 0.0003 | 0.0033 | 0.0128 | 2.600 to 2.674 | 0.0098 to 0.0163 |
| Ga–I | 24 | 3.242 | 0.0040 | 0.0046 | 0.0256 | 3.120 to 3.355 | 0.0180 to 0.0358 |
| Ag–I from 2.74 Å | 26 | 2.898 | 0.0161 | 0.0036 | 0.0215 | 2.736 to 3.197 | 0.0073 to 0.0605 |
| Ag–I from 3.40 Å | 2 | 3.470 | 0.0051 | 0.0088 | 0.0922 | 3.399 to 3.542 | 0.0881 to 0.0962 |

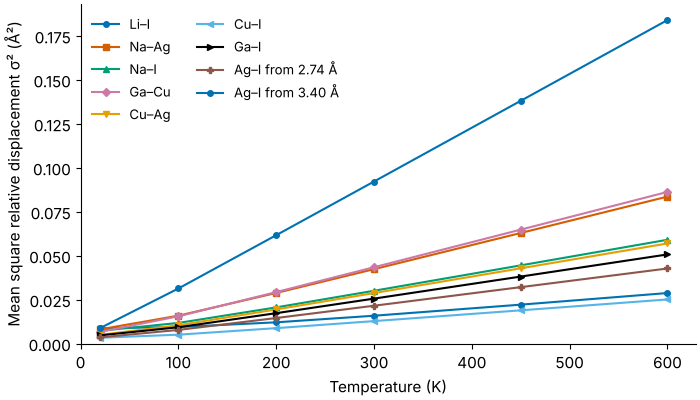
The mean σ² of each kind of near contact in F1. A stiff bond has a small value that rises slowly.

#### Pair distribution

Every pair within 13.5 Å adds a Gaussian of variance σ² at its distance. With ρᵢⱼ(r) the pairs of two elements per Å and per atom, each counted from both of its atoms, ρ the atoms per Å³ and w an element's weight, G(r) = Σ wᵢ·wⱼ·ρᵢⱼ(r)/(⟨w⟩²·r) − 4πr·ρ. Here ρ = 1/31.530. For X-rays w is taken as the atomic number, and for neutrons it is the natural element's scattering length in pymatgen's table. That length is negative for Li, whose pairs with the other elements give negative peaks. At 300 K, in 1/Å²:

| r (Å) | X-rays | neutrons |
| --- | --- | --- |
| 1.20 | −0.48 | −0.48 |
| 1.30 | −0.52 | −0.52 |
| 1.40 | −0.56 | −0.56 |
| 1.50 | −0.60 | −0.60 |
| 1.60 | −0.64 | −0.64 |
| 1.70 | −0.68 | −0.68 |
| 1.80 | −0.72 | −0.72 |
| 1.90 | −0.76 | −0.76 |
| 2.00 | −0.80 | −0.80 |
| 2.10 | −0.84 | −0.84 |
| 2.20 | −0.88 | −0.88 |
| 2.30 | −0.90 | −0.89 |
| 2.40 | −0.79 | −0.72 |
| 2.50 | −0.28 | 0.00 |
| 2.60 | 0.54 | 0.97 |
| 2.70 | 1.06 | 1.18 |
| 2.80 | 1.01 | 0.74 |
| 2.90 | 0.52 | 0.33 |
| 3.00 | 0.16 | 0.30 |
| 3.10 | 0.16 | 0.58 |
| 3.20 | 0.14 | 0.66 |
| 3.30 | −0.16 | 0.29 |
| 3.40 | −0.61 | −0.33 |
| 3.50 | −1.00 | −0.87 |
| 3.60 | −1.25 | −1.20 |
| 3.70 | −1.36 | −1.35 |
| 3.80 | −1.36 | −1.36 |
| 3.90 | −1.18 | −1.22 |
| 4.00 | −0.71 | −0.83 |
| 4.10 | 0.14 | −0.13 |
| 4.20 | 1.29 | 0.81 |
| 4.30 | 2.33 | 1.68 |
| 4.40 | 2.81 | 2.13 |
| 4.50 | 2.58 | 2.01 |
| 4.60 | 1.92 | 1.50 |
| 4.70 | 1.18 | 0.90 |
| 4.80 | 0.60 | 0.47 |
| 4.90 | 0.29 | 0.30 |
| 5.00 | 0.20 | 0.34 |
| 5.10 | 0.23 | 0.46 |
| 5.20 | 0.22 | 0.51 |
| 5.30 | 0.10 | 0.42 |
| 5.40 | −0.16 | 0.17 |
| 5.50 | −0.50 | −0.20 |
| 5.60 | −0.87 | −0.63 |
| 5.70 | −1.18 | −1.02 |
| 5.80 | −1.38 | −1.32 |
| 5.90 | −1.46 | −1.49 |
| 6.00 | −1.41 | −1.52 |
| 6.10 | −1.24 | −1.41 |
| 6.20 | −0.97 | −1.17 |
| 6.30 | −0.67 | −0.87 |
| 6.40 | −0.41 | −0.57 |
| 6.50 | −0.23 | −0.30 |
| 6.60 | −0.09 | −0.04 |
| 6.70 | 0.04 | 0.23 |
| 6.80 | 0.15 | 0.46 |
| 6.90 | 0.19 | 0.62 |
| 7.00 | 0.16 | 0.66 |
| 7.10 | 0.10 | 0.60 |
| 7.20 | 0.10 | 0.51 |
| 7.30 | 0.29 | 0.49 |
| 7.40 | 0.73 | 0.67 |
| 7.50 | 1.37 | 1.04 |
| 7.60 | 1.97 | 1.45 |
| 7.70 | 2.26 | 1.68 |
| 7.80 | 2.09 | 1.58 |
| 7.90 | 1.53 | 1.18 |
| 8.00 | 0.77 | 0.60 |

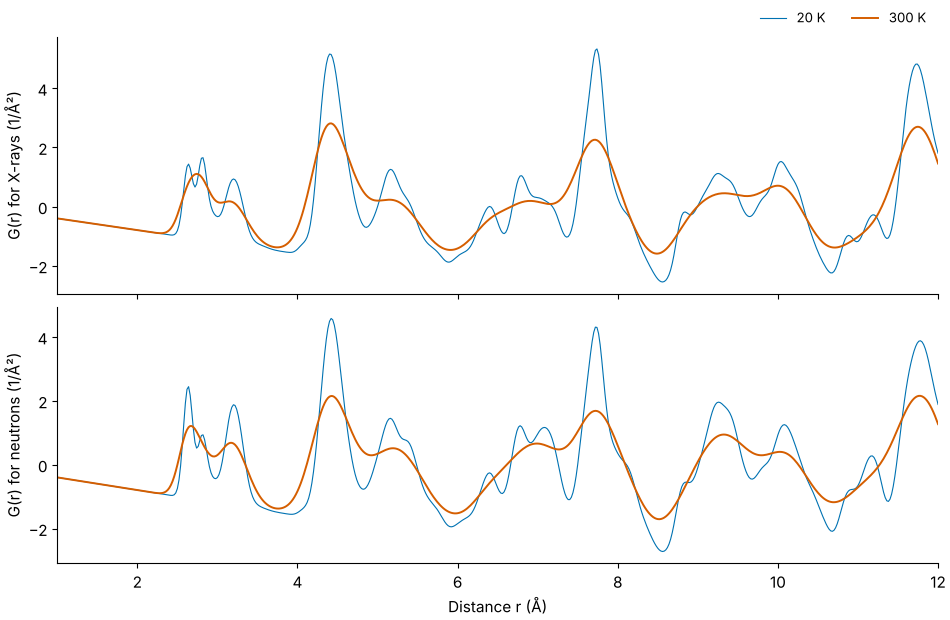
The reduced pair distribution function of F1 at 20 and 300 K, weighted for X-rays and for neutrons. The peaks' widths come from harmonic vibration alone, with no instrument's blur.

#### Kinetic energies and isotopes

An atom's kinetic energy K is half of its share of every mode's energy, and its mean force constant is its mass times its mean square angular frequency. K exceeds the classical 3kT/2 by an amount that, when hot, goes as the force constant over the mass, so among one element's sites the stiffest draws the heavy isotopes most. Modes too soft to count elsewhere are given their classical energy here. For a nominal isotope one unit heavier than the element's mean mass m, whether or not it has one, ln β = (K/kT − 3/2)/(m + 1), to first order in the mass. For the first site below at 300 K that is (45.142/25.852 − 1.5)/(6.94 + 1) = 31.01×10⁻³. Between two phases at equilibrium the difference of their 1000 ln β is the vibrational part of the fractionation, per thousand. In the heaviest elements the nucleus's size matters more.

| Element | Atoms | Nearest neighbour (Å) | K at 20 K (meV) | K at 300 K | K at 600 K | Force constant (N/m) | 1000 ln β at 300 K | At 600 K |
| --- | --- | --- | --- | --- | --- | --- | --- | --- |
| Li | 1 | 2.697 | 27.293 | 45.142 | 80.821 | 36 | 31.01 | 7.95 |
| Li | 1 | 2.694 | 27.989 | 45.456 | 80.985 | 38 | 32.53 | 8.35 |
| Na | 1 | 3.081 | 11.742 | 40.035 | 78.188 | 23 | 2.03 | 0.51 |
| Na | 1 | 3.113 | 13.120 | 40.314 | 78.329 | 28 | 2.48 | 0.62 |
| Na | 1 | 3.102 | 12.137 | 40.099 | 78.220 | 24 | 2.13 | 0.54 |
| Na | 1 | 3.124 | 11.598 | 39.999 | 78.170 | 22 | 1.97 | 0.49 |
| Na | 1 | 3.116 | 12.416 | 40.163 | 78.253 | 25 | 2.23 | 0.56 |
| Na | 1 | 3.114 | 12.010 | 40.072 | 78.207 | 24 | 2.09 | 0.52 |
| Cu | 1 | 2.632 | 8.995 | 39.561 | 77.949 | 40 | 0.47 | 0.12 |
| Cu | 1 | 2.625 | 9.188 | 39.609 | 77.973 | 42 | 0.50 | 0.13 |
| Cu | 1 | 2.628 | 8.638 | 39.513 | 77.925 | 37 | 0.44 | 0.11 |
| Cu | 1 | 2.604 | 9.360 | 39.633 | 77.986 | 43 | 0.51 | 0.13 |
| Cu | 1 | 2.628 | 9.200 | 39.603 | 77.970 | 42 | 0.49 | 0.12 |
| Cu | 1 | 2.600 | 9.399 | 39.641 | 77.989 | 44 | 0.52 | 0.13 |
| Ga | 1 | 3.196 | 7.863 | 39.350 | 77.843 | 32 | 0.31 | 0.08 |
| Ga | 1 | 3.160 | 7.708 | 39.329 | 77.832 | 31 | 0.30 | 0.08 |
| Ga | 1 | 3.120 | 7.956 | 39.365 | 77.850 | 33 | 0.32 | 0.08 |
| Ga | 1 | 3.253 | 6.843 | 39.207 | 77.771 | 24 | 0.23 | 0.06 |
| Ag | 1 | 2.791 | 7.088 | 39.301 | 77.819 | 45 | 0.19 | 0.05 |
| Ag | 1 | 2.805 | 7.017 | 39.286 | 77.811 | 44 | 0.18 | 0.05 |
| Ag | 1 | 2.830 | 5.541 | 39.061 | 77.698 | 24 | 0.10 | 0.03 |
| Ag | 1 | 2.810 | 6.934 | 39.272 | 77.804 | 42 | 0.18 | 0.04 |
| Ag | 1 | 2.736 | 6.901 | 39.291 | 77.814 | 44 | 0.18 | 0.05 |
| Ag | 1 | 2.833 | 5.251 | 39.030 | 77.682 | 22 | 0.09 | 0.02 |
| I | 1 | 2.628 | 8.870 | 39.553 | 77.945 | 78 | 0.23 | 0.06 |
| I | 1 | 2.636 | 6.332 | 39.183 | 77.759 | 41 | 0.12 | 0.03 |
| I | 1 | 2.631 | 8.677 | 39.517 | 77.927 | 75 | 0.22 | 0.06 |
| I | 1 | 2.628 | 8.134 | 39.463 | 77.900 | 69 | 0.21 | 0.05 |
| I | 1 | 2.625 | 8.074 | 39.457 | 77.898 | 69 | 0.21 | 0.05 |
| I | 1 | 2.674 | 7.634 | 39.353 | 77.844 | 58 | 0.17 | 0.04 |
| I | 1 | 3.160 | 5.991 | 39.109 | 77.722 | 33 | 0.10 | 0.03 |
| I | 1 | 2.644 | 8.024 | 39.413 | 77.875 | 64 | 0.19 | 0.05 |
| I | 1 | 3.127 | 5.828 | 39.087 | 77.711 | 31 | 0.09 | 0.02 |
| I | 1 | 2.950 | 6.372 | 39.154 | 77.744 | 38 | 0.11 | 0.03 |
| I | 1 | 3.129 | 5.967 | 39.104 | 77.720 | 33 | 0.10 | 0.02 |
| I | 1 | 2.604 | 7.053 | 39.290 | 77.813 | 52 | 0.15 | 0.04 |
| I | 1 | 2.628 | 8.831 | 39.545 | 77.941 | 78 | 0.23 | 0.06 |
| I | 1 | 2.815 | 6.578 | 39.212 | 77.774 | 44 | 0.13 | 0.03 |
| I | 1 | 2.632 | 8.077 | 39.459 | 77.898 | 69 | 0.21 | 0.05 |
| I | 1 | 2.697 | 7.538 | 39.418 | 77.879 | 65 | 0.19 | 0.05 |
| I | 1 | 2.626 | 7.402 | 39.380 | 77.859 | 61 | 0.18 | 0.05 |
| I | 1 | 2.670 | 6.981 | 39.280 | 77.808 | 51 | 0.15 | 0.04 |
| I | 1 | 3.167 | 6.013 | 39.112 | 77.723 | 34 | 0.10 | 0.03 |
| I | 1 | 2.631 | 8.145 | 39.432 | 77.884 | 66 | 0.20 | 0.05 |
| I | 1 | 3.116 | 5.739 | 39.076 | 77.706 | 30 | 0.09 | 0.02 |
| I | 1 | 2.997 | 6.245 | 39.134 | 77.734 | 36 | 0.11 | 0.03 |
| I | 1 | 3.124 | 5.951 | 39.102 | 77.719 | 33 | 0.10 | 0.02 |
| I | 1 | 2.600 | 7.064 | 39.293 | 77.815 | 52 | 0.16 | 0.04 |

### Limits

As a test, six supercells were drawn from the harmonic phonons' own distribution of displacements, with zero-point motion. This is the rms force that the harmonic constants miss in them, as a share of the whole, at the first of 100, 300 and 600 K where it passes 40%. The test's supercell is smaller than the phonons', and has harmonic constants of its own. A large share need not shift an element's mean frequency much.

| T (K) | All atoms of F1 | I | Na | Ag | Cu | Ga | Li |
| --- | --- | --- | --- | --- | --- | --- | --- |
| 300 | 51% | 47% | 45% | 65% | 53% | 37% | 41% |

The motion is harmonic, so the peaks are symmetric. These values have no error bar of their own. In F1 51% of the rms force at 300 K isn't harmonic, so its values at that temperature and above are rough. No separate long-range electric term is added to the phonons, so the splitting of longitudinal from transverse optical modes is missing at Γ and rough near it.

## Optical properties of Na3LiGa2Cu3Ag3I12 in polymorph F1

Values are for ordering F1-1432 (P1) alone. It stands for 99% of this polymorph's weight at 300 K, which includes any orderings that have no DFT of their own.

#### Set-up

The cell has 48 atoms, and these vectors in Å, which fix the axes x, y and z and all fractional coordinates: a₁ = (7.7363, -0.0252, 0.0106); a₂ = (2.7399, 7.2484, 0.0092); a₃ = (0.3070, 0.2101, 26.9192). The ground state is that of r²SCAN+rVV10 in VASP, at 600 eV on a 3×3×1 mesh, with 448 valence electrons.

```
       N       E                     dE             d eps       ncg     rms          rms(c)
DAV:   1    -0.861286189848E+03   -0.86129E+03   -0.10445E-04  2368   0.221E-02    0.611E-02
DAV:   2    -0.861286190733E+03   -0.88521E-06   -0.77593E-06  1976   0.147E-02    0.592E-02
DAV:   3    -0.861286194238E+03   -0.35054E-05   -0.39999E-06  1904   0.280E-02    0.159E-02
DAV:   4    -0.861286195763E+03   -0.15249E-05   -0.59444E-06  1792   0.792E-03    0.634E-03
DAV:   5    -0.861286194919E+03    0.84415E-06   -0.11669E-06  1744   0.115E-02
   1 F= -.86128619E+03 E0= -.86128619E+03  d E =-.730822E-36
```

Its density was then held while many empty bands were found on other meshes. ε₂ is the sum of the squared dipoles of all the vertical transitions at each energy, broadened by Gaussians of 0.1 eV, since tetrahedra need too much memory in so large a cell. This treats electrons and holes as independent, so it has no excitons, no local fields and no transitions that need a phonon. These are the optical run's main settings.

```
ENCUT = 600
NBANDS = 637
ISMEAR = 0
SIGMA = 0.1
METAGGA = R2SCAN
LUSE_VDW = True
BPARAM = 11.95
CPARAM = 0.0093
ICHARG = 11
LOPTICS = True
OMEGAMAX = 120
NEDOS = 12001
CSHIFT = 1e-06
```

#### Convergence

Both meshes are moved off Γ by half a step, along each axis that has more than one point. A point that lies right on a light band's edge gives that edge too much weight, and here the edge is at Γ.

On the 3×3×1 mesh VASP's real part begins with the static tensor:

```
  frequency dependent      REAL DIELECTRIC FUNCTION (independent particle, no local field effects) density-density
     E(ev)        X           Y           Z
    0.000000    5.197951    5.321124    5.420595
```

On the 4×4×1 mesh VASP's real part begins with the static tensor:

```
  frequency dependent      REAL DIELECTRIC FUNCTION (independent particle, no local field effects) density-density
     E(ev)        X           Y           Z
    0.000000    5.208724    5.321846    5.417237
```

| Mesh | Distinct points | Bands | Complete to (eV) | Least direct gap (eV) | ε₁(0) along x | Along y | Along z | Mean |
| --- | --- | --- | --- | --- | --- | --- | --- | --- |
| 3×3×1 | 5 | 640 | 22.28 | 1.951 | 5.197 | 5.320 | 5.420 | 5.312 |
| 4×4×1 | 8 | 640 | 22.25 | 1.825 | 5.208 | 5.321 | 5.416 | 5.315 |

A run is complete up to its top band's lowest level, measured from the valence top. VASP rounds the number of bands up to suit its processors, so two meshes can have unlike numbers. The finer mesh is the one used from here on. As a check, the static limit was also summed directly from the dipoles at the mesh's points, as ε = 1 + (8π e²/V) Σ w r²/ΔE, where r² is the squared dipole as a mean over x, y and z, with e² = 14.400 eV Å, V = 1511.34 Å³ and w each point's weight with its spins. That gives 5.315, against 5.316 from VASP. Up to 20 eV, where both runs are complete, this sum is 5.277 on the coarser mesh and 5.280 on the finer. The table shows how this sum and the oscillator strengths build up with the transitions' energy.

| Up to (eV) | ε₁(0) so far | Electrons' worth of strength |
| --- | --- | --- |
| 2 | 1.038 | 0.14 |
| 3 | 1.303 | 2.28 |
| 4 | 1.942 | 10.93 |
| 5 | 2.587 | 25.36 |
| 6 | 3.242 | 46.94 |
| 7 | 3.805 | 73.03 |
| 8 | 4.333 | 105.49 |
| 9 | 4.666 | 131.61 |
| 10 | 4.866 | 151.25 |
| 12 | 5.063 | 176.72 |
| 14 | 5.156 | 193.67 |
| 16 | 5.216 | 208.47 |
| 18 | 5.256 | 220.94 |
| 20 | 5.280 | 230.49 |
| 22 | 5.296 | 238.03 |
| 24 | 5.305 | 243.58 |
| 26 | 5.309 | 246.22 |
| 28 | 5.310 | 246.78 |
| 30 | 5.310 | 247.37 |
| all | 5.315 | 257.28 |

A complete set of bands would give about the cell's 448 electrons, so 191 are missing, all in transitions above 22.25 eV. One electron's strength at the energy ΔE adds (4π e² ħ²/mV)/ΔE² = 0.91 eV²/ΔE² to the static permittivity. So the permittivity here is too low, by at most 191 × 0.91/22.25² = 0.35, and by less as far as those transitions lie higher.

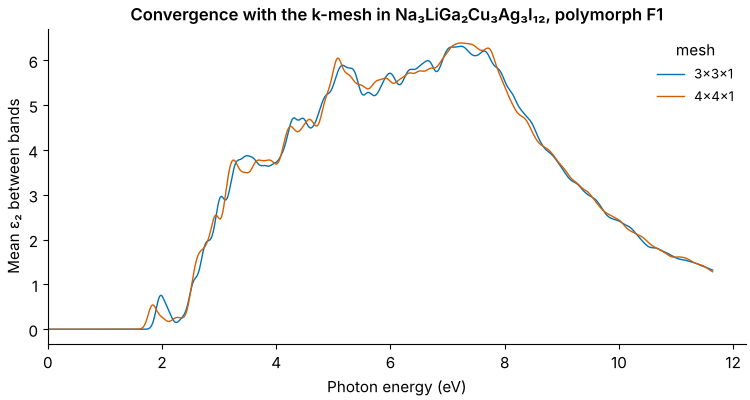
The mean ε₂ of transitions between bands on each k-mesh, as calculated, with no shift and no further smoothing.

#### The gap

The band edges were sought on the finer mesh and in a further run at the held density, at Γ and at the band edges' own points. These are VASP's levels in eV round the gap, where the edges and the least direct gap lie.

```
 k-point     2 :       0.0000    0.0000    0.0000
  band No.  band energies     occupation
    223       2.9331      2.00000
    224       2.9956      2.00000
    225       4.6461      0.00000
    226       5.3277      0.00000
```

So r²SCAN+rVV10 has the valence top at Γ and the conduction bottom at Γ, and its gap is 4.6461 − 2.9956 = 1.650 eV. The least direct gap is 1.651 eV, at Γ.

A semilocal functional tends to make gaps too narrow, so the levels were calculated again in the hybrid HSE06. A gap needs fewer k-points than a spectrum does. It was run at 500 eV on a 2×2×1 mesh, with the band edges' own points added at no weight where the mesh lacks them. r²SCAN was run first with the same settings and no rVV10, to give the starting orbitals and a gap to compare with.

```
 k-point     1 :       0.0000    0.0000    0.0000
  band No.  band energies     occupation
    223       2.9593      2.00000
    224       3.0236      2.00000
    225       4.6865      0.00000
    226       5.3793      0.00000
```

Its gap is 4.6865 − 3.0236 = 1.663 eV, and its least direct gap among these few points 1.663 eV. The hybrid then took these settings and cycles.

```
ENCUT = 500
NBANDS = 256
GGA = PE
LHFCALC = True
HFSCREEN = 0.20787
PRECFOCK = Fast
```

```
       N       E                     dE             d eps       ncg     rms          rms(c)
DAV:   1    -0.126384061373E+03   -0.12638E+03   -0.58200E+00  3296   0.185E+01    0.241E+00
DAV:   2    -0.126574942281E+03   -0.19088E+00   -0.21906E+00  2752   0.598E+00    0.345E+00
DAV:   3    -0.126572401402E+03    0.25409E-02   -0.31462E-01  3312   0.274E+00    0.404E+00
DAV:   4    -0.126566581975E+03    0.58194E-02   -0.87831E-02  3488   0.146E+00    0.359E+00
DAV:   5    -0.126565772463E+03    0.80951E-03   -0.18627E-02  2640   0.655E-01    0.289E+00
DAV:   6    -0.126564724149E+03    0.10483E-02   -0.25666E-03  1632   0.357E-01    0.229E+00
DAV:   7    -0.126564429570E+03    0.29458E-03   -0.22648E-03  1512   0.159E-01
   1 F= -.12656443E+03 E0= -.12656443E+03  d E =-.623317E-16
```

These are its levels at every point that was run.

```
 k-point     1 :       0.0000    0.0000    0.0000
  band No.  band energies     occupation
    223       2.2631      2.00000
    224       2.6046      2.00000
    225       4.8456      0.00000
    226       5.5451      0.00000
 k-point     2 :       0.5000    0.0000    0.0000
  band No.  band energies     occupation
    223       2.0572      2.00000
    224       2.2910      2.00000
    225       5.5798      0.00000
    226       5.8741      0.00000
 k-point     3 :       0.0000    0.5000    0.0000
  band No.  band energies     occupation
    223       2.0745      2.00000
    224       2.3143      2.00000
    225       5.5742      0.00000
    226       5.8814      0.00000
 k-point     4 :       0.5000    0.5000    0.0000
  band No.  band energies     occupation
    223       1.9169      2.00000
    224       2.5417      2.00000
    225       5.1850      0.00000
    226       5.5458      0.00000
```

The valence top lies at Γ and the conduction bottom at Γ, so the gap is 4.8456 − 2.6046 = 2.241 eV. Among these points the least direct gap is 2.241 eV, at Γ. At the same settings the hybrid thus changes the gap by +0.578 eV. Those settings, with no rVV10, a lower cutoff and fewer points, take the gap from r²SCAN+rVV10's 1.650 to 1.663 eV, which no error bar here covers. Against the gap of the spectrum's own bands, HSE06's lies 2.2410 − 1.6505 = 0.5905 eV higher. Moving all their empty levels up by that puts their least direct gap at 1.651 + 0.591 = 2.24 eV.

For an error bar both were run again on a 1×1×1 mesh. First r²SCAN, then HSE06:

```
 k-point     1 :       0.0000    0.0000    0.0000
  band No.  band energies     occupation
    223       3.0189      2.00000
    224       3.0731      2.00000
    225       4.7033      0.00000
    226       5.3954      0.00000
```

```
 k-point     1 :       0.0000    0.0000    0.0000
  band No.  band energies     occupation
    223       2.2416      2.00000
    224       2.5513      2.00000
    225       4.9076      0.00000
    226       5.5703      0.00000
```

Here the gaps are 4.7033 − 3.0731 = 1.630 eV and 4.9076 − 2.5513 = 2.356 eV, so the hybrid's change is +0.726 eV. HSE06's gaps on the two meshes differ by |2.2410 − 2.3563| = 0.1153 eV.

Heavy atoms' orbitals make up part of the band edges, so r²SCAN was also run with spinors and spin–orbit coupling, self-consistently on a 2×2×1 mesh with the band edges' own points added. These are the edges without the coupling, and then with it, where each level holds one electron.

```
 k-point     1 :       0.0000    0.0000    0.0000
  band No.  band energies     occupation
    223       2.9600      2.00000
    224       3.0243      2.00000
    225       4.6865      0.00000
    226       5.3796      0.00000
```

```
 k-point     1 :       0.0000    0.0000    0.0000
  band No.  band energies     occupation
    445       3.0374      1.00000
    446       3.0374      1.00000
    447       3.1262      1.00000
    448       3.1262      1.00000
    449       4.6937      0.00000
    450       4.6937      0.00000
    451       5.3820      0.00000
    452       5.3820      0.00000
```

The gap goes from 4.6865 − 3.0243 = 1.662 eV to 4.6937 − 3.1262 = 1.567 eV, a change of -0.095 eV. Added to HSE06's gap, that gives 2.15 eV. The spectrum below leaves the coupling out.

#### Which transitions are allowed

A transition's oscillator strength along an axis is f = ΔE |r|² / (ħ²/2m), with r the dipole between its two states, read from VASP's file WAVEDER. It is added up over degenerate levels, for one spin. ħ²/2m is 3.810 eV Å². Here and below, physical constants are CODATA's. V1 is the highest filled band and C1 the lowest empty one. Here a transition counts as allowed if f reaches 0.05 along some axis, as forbidden if it stays under 0.001, and as weak in between. These are the lowest at the points of the further run, among those from at most the 11 highest filled bands to at most the 7 lowest empty ones, with r²SCAN+rVV10's own energies.

At (0.125, 0.125, 0):

| ΔE (eV) | From | To | r² along x, y, z (Å²) | f along x | f along y | f along z | Kind |
| --- | --- | --- | --- | --- | --- | --- | --- |
| 1.825 | V1 (Cu d 64% and I p 29%) | C1 (I s 21%, I p 20%, Cu s 19% and Ag s 18%) | 0.7977, 1.7273, 0.0002 | 0.3822 | 0.8276 | 0.0001 | allowed |
| 1.854 | V2 (Cu d 41%, I p 36% and Ga s 18%) | C1 (I s 21%, I p 20%, Cu s 19% and Ag s 18%) | 0.1021, 0.0233, 0.0856 | 0.0497 | 0.0114 | 0.0417 | weak |
| 1.914 | V3 (Cu d 54% and I p 30%) | C1 (I s 21%, I p 20%, Cu s 19% and Ag s 18%) | 0.4679, 0.2477, 0.0660 | 0.2351 | 0.1245 | 0.0331 | allowed |
| 2.021 | V4 (Cu d 47%, I p 33% and Ga s 14%) | C1 (I s 21%, I p 20%, Cu s 19% and Ag s 18%) | 0.1483, 0.0825, 0.7610 | 0.0787 | 0.0438 | 0.4037 | allowed |
| 2.165 | V5 (Cu d 61% and I p 29%) | C1 (I s 21%, I p 20%, Cu s 19% and Ag s 18%) | 0.0316, 0.0539, 0.0220 | 0.0180 | 0.0306 | 0.0125 | weak |
| 2.257 | V6 (Cu d 66% and I p 26%) | C1 (I s 21%, I p 20%, Cu s 19% and Ag s 18%) | 0.0208, 0.0438, 0.0382 | 0.0123 | 0.0260 | 0.0226 | weak |
| 2.290 | V7 (Cu d 61% and I p 28%) | C1 (I s 21%, I p 20%, Cu s 19% and Ag s 18%) | 0.0387, 0.0777, 0.0082 | 0.0233 | 0.0467 | 0.0049 | weak |
| 2.304 | V8 (Cu d 63% and I p 27%) | C1 (I s 21%, I p 20%, Cu s 19% and Ag s 18%) | 0.0297, 0.0711, 0.0144 | 0.0179 | 0.0430 | 0.0087 | weak |
| 2.451 | V9 (Cu d 69% and I p 23%) | C1 (I s 21%, I p 20%, Cu s 19% and Ag s 18%) | 0.0638, 0.0815, 0.0039 | 0.0410 | 0.0524 | 0.0025 | allowed |
| 2.463 | V10 (Cu d 69% and I p 23%) | C1 (I s 21%, I p 20%, Cu s 19% and Ag s 18%) | 0.0227, 0.0785, 0.0030 | 0.0147 | 0.0508 | 0.0019 | allowed |
| 2.465 | V1 (Cu d 64% and I p 29%) | C2 (I s 25%, I p 20%, Cu s 15% and Ag s 14%) | 0.0267, 0.1048, 0.0013 | 0.0173 | 0.0678 | 0.0009 | allowed |
| 2.494 | V2 (Cu d 41%, I p 36% and Ga s 18%) | C2 (I s 25%, I p 20%, Cu s 15% and Ag s 14%) | 0.1979, 0.1676, 0.1629 | 0.1295 | 0.1097 | 0.1066 | allowed |

At Γ:

| ΔE (eV) | From | To | r² along x, y, z (Å²) | f along x | f along y | f along z | Kind |
| --- | --- | --- | --- | --- | --- | --- | --- |
| 1.650 | V1 (Cu d 63% and I p 30%) | C1 (I s 23%, Cu s 20%, Ag s 18% and I p 17%) | 1.1743, 2.6816, 0.0000 | 0.5087 | 1.1617 | 0.0000 | allowed |
| 1.713 | V2 (Cu d 58% and I p 32%) | C1 (I s 23%, Cu s 20%, Ag s 18% and I p 17%) | 0.8422, 0.3456, 0.0383 | 0.3787 | 0.1554 | 0.0172 | allowed |
| 1.739 | V3 (Cu d 36%, I p 36% and Ga s 24%) | C1 (I s 23%, Cu s 20%, Ag s 18% and I p 17%) | 0.3286, 0.1722, 0.1148 | 0.1500 | 0.0786 | 0.0524 | allowed |
| 1.880 | V4 (Cu d 46%, I p 34% and Ga s 14%) | C1 (I s 23%, Cu s 20%, Ag s 18% and I p 17%) | 0.1677, 0.0808, 1.0783 | 0.0828 | 0.0399 | 0.5321 | allowed |
| 2.006 | V5 (Cu d 60% and I p 30%) | C1 (I s 23%, Cu s 20%, Ag s 18% and I p 17%) | 0.0186, 0.0157, 0.0305 | 0.0098 | 0.0083 | 0.0161 | weak |
| 2.102 | V6 (Cu d 63% and I p 27%) | C1 (I s 23%, Cu s 20%, Ag s 18% and I p 17%) | 0.0032, 0.0469, 0.0393 | 0.0017 | 0.0259 | 0.0217 | weak |
| 2.149 | V7 (Cu d 62% and I p 28%) | C1 (I s 23%, Cu s 20%, Ag s 18% and I p 17%) | 0.0277, 0.0835, 0.0000 | 0.0156 | 0.0471 | 0.0000 | weak |
| 2.166 | V8 (Cu d 61% and I p 29%) | C1 (I s 23%, Cu s 20%, Ag s 18% and I p 17%) | 0.0612, 0.0871, 0.0019 | 0.0348 | 0.0495 | 0.0011 | weak |
| 2.312 | V9 (Cu d 55%, I p 31% and Ag d 10%) | C1 (I s 23%, Cu s 20%, Ag s 18% and I p 17%) | 0.0161, 0.0630, 0.0070 | 0.0097 | 0.0382 | 0.0043 | weak |
| 2.323 | V10 (Cu d 69% and I p 22%) | C1 (I s 23%, Cu s 20%, Ag s 18% and I p 17%) | 0.0170, 0.0292, 0.0007 | 0.0104 | 0.0178 | 0.0004 | weak |
| 2.332 | V1 (Cu d 63% and I p 30%) | C2 (I s 27%, I p 19%, Cu s 16% and Ag s 16%) | 0.0511, 0.1838, 0.0001 | 0.0313 | 0.1125 | 0.0001 | allowed |
| 2.349 | V11 (Cu d 71% and I p 22%) | C1 (I s 23%, Cu s 20%, Ag s 18% and I p 17%) | 0.0674, 0.0696, 0.0039 | 0.0415 | 0.0429 | 0.0024 | weak |

The lowest transition, at Γ, goes from Cu d 63% and I p 30% to I s 23%, Cu s 20%, Ag s 18% and I p 17%. It is allowed, with f = 1.162 along y.

#### The spectrum

These are rows of VASP's imaginary part, every 0.1 eV and then every 0.5, on the 4×4×1 mesh, from just under the gap, before any shift.

```
  frequency dependent IMAGINARY DIELECTRIC FUNCTION (independent particle, no local field effects) density-density
     E(ev)      X         Y         Z
    1.400000    0.000000    0.000000    0.000000
    1.500000    0.000011    0.000023    0.000000
    1.600000    0.002742    0.005753    0.000074
    1.700000    0.095410    0.192749    0.004599
    1.800000    0.504571    0.903512    0.046436
    1.900000    0.547928    0.674613    0.164144
    2.000000    0.223647    0.153272    0.419712
    2.100000    0.104503    0.078364    0.343432
    2.200000    0.229224    0.198568    0.264587
    2.300000    0.250583    0.282332    0.250445
    2.400000    0.267444    0.361694    0.317063
    2.500000    0.580745    0.707213    1.246883
    2.600000    0.930826    1.325216    2.319207
    2.700000    1.252970    2.047988    2.061278
    2.800000    1.481533    2.659680    1.760910
    2.900000    2.077069    3.536831    1.706388
    3.000000    2.020699    3.300942    2.080577
    3.100000    1.894060    2.898921    3.901218
    3.200000    2.465722    3.294673    5.237239
    3.300000    2.618450    3.201536    5.369820
    3.400000    2.417383    2.978244    5.102272
    3.500000    2.774512    2.970585    4.779064
    3.600000    3.333738    3.199364    4.479498
    3.700000    3.623012    3.573936    4.111574
    3.800000    3.718856    3.831854    3.665063
    3.900000    3.798891    3.964782    3.543438
    4.000000    3.841090    3.773429    3.492839
    4.100000    4.372739    3.818814    3.717757
    4.200000    4.944943    4.254131    4.081764
    4.300000    4.724413    4.492822    4.282144
    4.400000    4.414959    4.387042    4.527389
    4.500000    4.660639    4.284025    4.795699
    4.600000    4.822310    4.519916    4.679801
    4.700000    4.487556    4.368639    4.757678
    4.800000    4.724698    4.636828    5.166452
    4.900000    5.314259    5.086066    5.443183
    5.000000    6.002370    5.398964    5.883624
    5.100000    6.471297    5.691993    5.909121
    5.200000    6.265405    5.538784    5.484767
    5.300000    6.097159    5.648937    5.223420
    5.400000    6.094621    5.345118    5.020928
    5.500000    6.124698    5.136596    5.026457
    5.600000    5.904573    5.243803    4.961468
    5.700000    6.025072    5.530324    4.895237
    5.800000    6.160178    5.533140    5.014850
    5.900000    6.215439    5.532609    5.053776
    6.000000    5.839695    5.503739    5.250055
    6.100000    5.563331    5.554579    5.417243
    6.200000    5.591152    5.637103    5.659574
    6.300000    5.692050    5.719432    5.689343
    6.400000    5.647542    5.807517    5.673529
    6.500000    5.598732    5.807797    5.874441
    6.600000    5.511866    5.831973    5.931721
    6.700000    5.655007    5.826146    6.013474
    6.800000    5.689151    5.861873    6.004948
    6.900000    5.813758    6.011685    6.186699
    7.000000    6.009309    6.284518    6.301816
    7.100000    6.313877    6.502494    6.166043
    7.200000    6.373171    6.597400    6.186196
    7.300000    6.360135    6.580367    6.210488
    7.400000    6.302393    6.478556    6.345201
    7.500000    6.173269    6.279213    6.433595
    7.600000    6.093376    6.207734    6.348029
    7.700000    6.079021    6.378692    6.382812
    7.800000    5.878243    6.172896    6.255501
    7.900000    5.590458    5.730665    5.838169
    8.000000    5.291638    5.365992    5.565922
    8.100000    5.002212    5.115084    5.254436
    8.200000    4.746592    4.877985    4.993625
    8.300000    4.604716    4.742878    4.897125
    8.400000    4.520343    4.554733    4.775670
    8.500000    4.261113    4.379355    4.448834
    8.600000    4.037977    4.187182    4.250124
    8.700000    3.955949    4.092250    4.120716
    8.800000    3.879668    4.044673    3.959605
    8.900000    3.817343    3.847835    3.753304
    9.000000    3.726358    3.603627    3.611290
    9.100000    3.558036    3.427757    3.433739
    9.200000    3.390569    3.304775    3.293919
    9.300000    3.241895    3.215830    3.219339
    9.400000    3.119797    3.076076    3.152675
    9.500000    3.022054    2.981400    2.989522
    9.600000    2.856585    2.815478    2.822421
    9.700000    2.683939    2.718678    2.644917
    9.800000    2.556904    2.661169    2.530962
    9.900000    2.525734    2.565224    2.429173
   10.000000    2.442776    2.509747    2.365772
   10.100000    2.291857    2.372945    2.270763
   10.200000    2.219192    2.230669    2.148033
   10.300000    2.200315    2.159063    2.030198
   10.400000    2.129376    2.137808    1.933767
   10.500000    1.983382    2.009730    1.871964
   10.600000    1.902036    1.855278    1.797603
   10.700000    1.850696    1.763118    1.748502
   10.800000    1.754918    1.685237    1.687478
   10.900000    1.670364    1.620775    1.601788
   11.000000    1.639548    1.599948    1.593154
   11.100000    1.638056    1.574366    1.602826
   11.200000    1.592631    1.533577    1.587819
   11.300000    1.534704    1.466840    1.499544
   11.400000    1.489939    1.400479    1.464071
   11.500000    1.419881    1.357395    1.408740
   11.600000    1.348702    1.294175    1.296877
   12.000000    1.176725    1.141278    1.151246
   12.500000    1.000636    1.020358    1.004995
   13.000000    0.965507    0.952729    0.939905
   13.500000    0.817157    0.830781    0.828079
   14.000000    0.769065    0.774434    0.791466
   14.500000    0.745774    0.741039    0.730226
   15.000000    0.709803    0.714979    0.714546
   15.500000    0.671434    0.672710    0.674191
   16.000000    0.641055    0.635420    0.626438
   16.500000    0.574328    0.579553    0.571817
   17.000000    0.510285    0.518212    0.513148
   17.500000    0.486379    0.486591    0.482746
   18.000000    0.452488    0.458110    0.457396
   18.500000    0.388902    0.393523    0.391244
   19.000000    0.345943    0.342849    0.338525
   19.500000    0.338304    0.326454    0.318991
   20.000000    0.307400    0.299621    0.299484
   20.500000    0.278604    0.277101    0.283526
   21.000000    0.254670    0.254810    0.259568
   21.500000    0.236073    0.234103    0.228011
   22.000000    0.217441    0.218944    0.218245
```

Every transition under 30 eV was moved up by the 0.591 eV that brings the gap to HSE06's, with its dipole kept, and ε₁ was found again. That takes the mean static permittivity from 5.31 to 4.89, with principal values from 4.75 to 5.00.

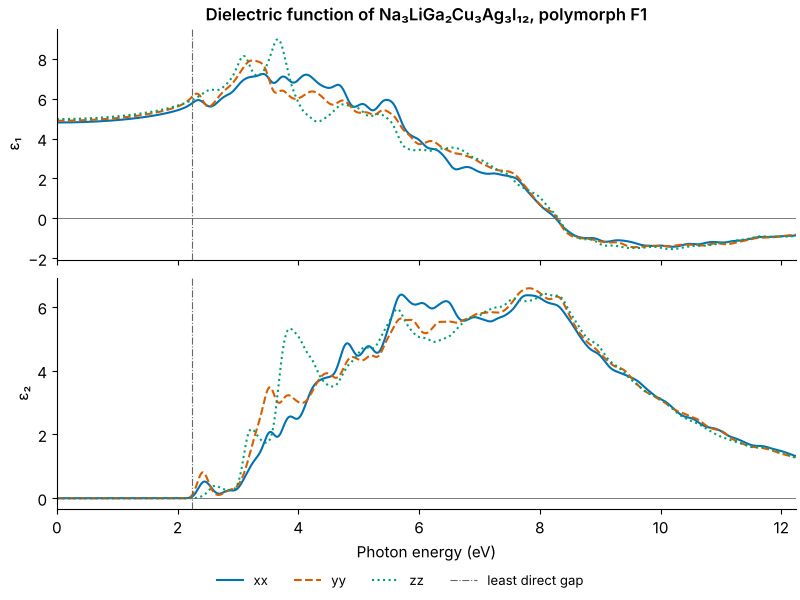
The real (top) and imaginary (bottom) diagonal parts of the dielectric tensor from independent transitions in r²SCAN+rVV10, moved up by 0.59 eV to HSE06's gap, smoothed by 0.05 eV.

The table gives the tensor that results, in the axes above, each value as a mean over 0.02 eV. The complex index is n + ik = √ε, the absorption coefficient is α = 4πk/λ, and the reflectance face on is |(√ε − 1)/(√ε + 1)|². In the table n, k and α are those of the mean of the tensor's diagonal, and R is the mean over its three principal polarisations.

| Energy (eV) | ε₁ xx | ε₁ yy | ε₁ zz | ε₁ xy | ε₁ xz | ε₁ yz | ε₂ xx | ε₂ yy | ε₂ zz | ε₂ xy | ε₂ xz | ε₂ yz | n | k | α (1/µm) | R (%) |
| --- | --- | --- | --- | --- | --- | --- | --- | --- | --- | --- | --- | --- | --- | --- | --- | --- |
| 0.0 | 4.80 | 4.89 | 4.97 | -0.06 | 0.06 | 0.04 | 0.00 | 0.00 | 0.00 | 0.00 | 0.00 | 0.00 | 2.211 | 0.000 | 0.00 | 14.2 |
| 0.5 | 4.83 | 4.92 | 5.01 | -0.06 | 0.06 | 0.04 | 0.00 | 0.00 | 0.00 | 0.00 | 0.00 | 0.00 | 2.218 | 0.000 | 0.00 | 14.3 |
| 1.0 | 4.92 | 5.02 | 5.11 | -0.07 | 0.07 | 0.04 | 0.00 | 0.00 | 0.00 | 0.00 | 0.00 | 0.00 | 2.240 | 0.000 | 0.00 | 14.6 |
| 1.3 | 5.01 | 5.13 | 5.21 | -0.09 | 0.07 | 0.05 | 0.00 | 0.00 | 0.00 | 0.00 | 0.00 | 0.00 | 2.262 | 0.000 | 0.00 | 15.0 |
| 1.4 | 5.05 | 5.17 | 5.26 | -0.09 | 0.08 | 0.05 | 0.00 | 0.00 | 0.00 | 0.00 | 0.00 | 0.00 | 2.271 | 0.000 | 0.00 | 15.1 |
| 1.5 | 5.09 | 5.22 | 5.30 | -0.10 | 0.08 | 0.05 | 0.00 | 0.00 | 0.00 | 0.00 | 0.00 | 0.00 | 2.282 | 0.000 | 0.00 | 15.2 |
| 1.6 | 5.14 | 5.27 | 5.36 | -0.10 | 0.08 | 0.05 | 0.00 | 0.00 | 0.00 | 0.00 | 0.00 | 0.00 | 2.293 | 0.000 | 0.00 | 15.4 |
| 1.7 | 5.20 | 5.34 | 5.42 | -0.11 | 0.09 | 0.05 | 0.00 | 0.00 | 0.00 | 0.00 | 0.00 | 0.00 | 2.306 | 0.000 | 0.00 | 15.6 |
| 1.8 | 5.26 | 5.41 | 5.48 | -0.12 | 0.09 | 0.06 | 0.00 | 0.00 | 0.00 | 0.00 | 0.00 | 0.00 | 2.320 | 0.000 | 0.00 | 15.8 |
| 1.9 | 5.33 | 5.49 | 5.56 | -0.14 | 0.10 | 0.06 | 0.00 | 0.00 | 0.00 | 0.00 | 0.00 | 0.00 | 2.337 | 0.000 | 0.00 | 16.0 |
| 2.0 | 5.41 | 5.60 | 5.65 | -0.16 | 0.11 | 0.06 | 0.00 | 0.00 | 0.00 | 0.00 | 0.00 | 0.00 | 2.356 | 0.000 | 0.00 | 16.3 |
| 2.1 | 5.52 | 5.73 | 5.75 | -0.19 | 0.12 | 0.07 | 0.00 | 0.00 | 0.00 | 0.00 | 0.00 | 0.00 | 2.380 | 0.000 | 0.00 | 16.7 |
| 2.2 | 5.67 | 5.95 | 5.86 | -0.27 | 0.13 | 0.08 | 0.00 | 0.00 | 0.00 | 0.00 | 0.00 | 0.00 | 2.414 | 0.000 | 0.00 | 17.1 |
| 2.3 | 5.92 | 6.32 | 6.02 | -0.42 | 0.15 | 0.09 | 0.14 | 0.28 | 0.01 | -0.18 | 0.00 | 0.00 | 2.467 | 0.028 | 0.66 | 17.9 |
| 2.4 | 5.90 | 6.05 | 6.21 | -0.09 | 0.20 | 0.13 | 0.53 | 0.95 | 0.05 | -0.54 | 0.00 | 0.00 | 2.463 | 0.104 | 2.52 | 18.0 |
| 2.5 | 5.58 | 5.48 | 6.43 | 0.25 | 0.26 | 0.16 | 0.50 | 0.57 | 0.19 | -0.07 | 0.10 | 0.08 | 2.416 | 0.087 | 2.20 | 17.2 |
| 2.6 | 5.63 | 5.77 | 6.44 | -0.07 | 0.15 | 0.07 | 0.21 | 0.14 | 0.43 | 0.12 | 0.20 | 0.15 | 2.439 | 0.053 | 1.41 | 17.5 |
| 2.7 | 5.93 | 6.17 | 6.43 | -0.19 | 0.09 | 0.03 | 0.11 | 0.09 | 0.33 | 0.04 | 0.10 | 0.06 | 2.485 | 0.035 | 0.97 | 18.2 |
| 2.8 | 6.15 | 6.48 | 6.68 | -0.27 | 0.15 | 0.08 | 0.24 | 0.21 | 0.26 | 0.05 | 0.11 | 0.08 | 2.538 | 0.047 | 1.32 | 18.9 |
| 2.9 | 6.28 | 6.70 | 7.03 | -0.37 | 0.12 | 0.00 | 0.24 | 0.28 | 0.25 | -0.04 | 0.12 | 0.10 | 2.583 | 0.050 | 1.48 | 19.5 |
| 3.0 | 6.66 | 7.14 | 7.67 | -0.40 | 0.17 | -0.01 | 0.27 | 0.37 | 0.35 | -0.10 | 0.08 | 0.01 | 2.676 | 0.062 | 1.87 | 20.8 |
| 3.1 | 6.97 | 7.61 | 8.33 | -0.55 | 0.25 | 0.11 | 0.62 | 0.75 | 1.38 | -0.08 | 0.21 | 0.00 | 2.768 | 0.166 | 5.20 | 22.1 |
| 3.2 | 7.10 | 7.95 | 7.56 | -0.81 | 0.10 | 0.08 | 0.98 | 1.43 | 2.30 | -0.37 | 0.27 | 0.08 | 2.760 | 0.285 | 9.23 | 22.3 |
| 3.3 | 7.10 | 7.87 | 7.09 | -0.77 | 0.14 | 0.11 | 1.25 | 2.09 | 2.02 | -0.73 | 0.23 | 0.07 | 2.731 | 0.327 | 10.94 | 22.1 |
| 3.4 | 7.27 | 7.81 | 7.26 | -0.75 | 0.10 | 0.00 | 1.53 | 2.73 | 1.77 | -1.13 | 0.31 | 0.15 | 2.753 | 0.366 | 12.60 | 22.6 |
| 3.5 | 7.10 | 7.18 | 7.75 | -0.25 | 0.00 | 0.06 | 2.14 | 3.61 | 1.70 | -1.85 | 0.35 | -0.04 | 2.748 | 0.452 | 16.04 | 23.3 |
| 3.6 | 6.65 | 6.14 | 8.82 | 0.86 | -0.06 | 0.20 | 1.97 | 3.22 | 2.21 | -1.60 | 0.25 | 0.13 | 2.722 | 0.453 | 16.52 | 23.3 |
| 3.7 | 7.10 | 6.46 | 9.05 | 1.03 | -0.04 | 0.08 | 1.93 | 2.92 | 4.11 | -0.96 | 0.24 | 0.21 | 2.796 | 0.534 | 20.04 | 24.1 |
| 3.8 | 7.09 | 6.30 | 7.72 | 1.01 | 0.00 | 0.05 | 2.51 | 3.27 | 5.33 | -0.66 | 0.20 | 0.18 | 2.738 | 0.677 | 26.06 | 24.3 |
| 3.9 | 6.73 | 5.98 | 6.48 | 1.05 | 0.04 | 0.05 | 2.58 | 3.18 | 5.30 | -0.50 | 0.37 | 0.27 | 2.625 | 0.702 | 27.75 | 23.3 |
| 4.0 | 6.93 | 5.99 | 5.81 | 1.11 | -0.21 | -0.20 | 2.43 | 3.00 | 5.11 | -0.21 | 0.43 | 0.27 | 2.589 | 0.678 | 27.50 | 22.8 |
| 4.1 | 7.23 | 6.17 | 5.25 | 0.96 | -0.23 | -0.16 | 2.82 | 2.98 | 4.70 | 0.04 | 0.26 | 0.02 | 2.584 | 0.677 | 28.13 | 22.7 |
| 4.2 | 7.14 | 6.38 | 5.08 | 0.74 | -0.32 | -0.06 | 3.36 | 3.23 | 4.45 | 0.18 | 0.32 | 0.07 | 2.589 | 0.710 | 30.24 | 22.9 |
| 4.3 | 6.83 | 6.32 | 4.79 | 0.54 | -0.46 | -0.10 | 3.65 | 3.61 | 4.06 | 0.06 | 0.09 | 0.03 | 2.555 | 0.739 | 32.20 | 22.6 |
| 4.4 | 6.62 | 6.08 | 4.93 | 0.64 | -0.26 | 0.03 | 3.74 | 3.87 | 3.68 | -0.11 | -0.08 | 0.00 | 2.535 | 0.742 | 33.11 | 22.3 |
| 4.5 | 6.50 | 5.75 | 5.13 | 0.87 | -0.18 | 0.01 | 3.81 | 3.95 | 3.54 | -0.05 | 0.01 | 0.16 | 2.521 | 0.747 | 34.07 | 22.2 |
| 4.6 | 6.63 | 5.67 | 5.41 | 1.03 | -0.20 | -0.10 | 3.86 | 3.74 | 3.48 | 0.19 | -0.03 | 0.08 | 2.536 | 0.728 | 33.94 | 22.1 |
| 4.7 | 6.73 | 5.93 | 5.72 | 0.98 | -0.07 | 0.01 | 4.46 | 3.86 | 3.74 | 0.65 | -0.01 | 0.08 | 2.594 | 0.775 | 36.91 | 23.1 |
| 4.8 | 6.08 | 5.85 | 5.70 | 0.48 | -0.15 | -0.09 | 4.97 | 4.32 | 4.13 | 0.86 | 0.14 | 0.23 | 2.575 | 0.869 | 42.26 | 23.8 |
| 4.9 | 5.52 | 5.45 | 5.56 | 0.16 | -0.31 | -0.28 | 4.65 | 4.46 | 4.30 | 0.61 | 0.06 | 0.08 | 2.510 | 0.890 | 44.22 | 23.4 |
| 5.0 | 5.67 | 5.26 | 5.55 | 0.21 | -0.31 | -0.18 | 4.40 | 4.34 | 4.56 | 0.40 | -0.12 | -0.11 | 2.506 | 0.885 | 44.83 | 23.3 |
| 5.1 | 5.76 | 5.34 | 5.21 | 0.19 | -0.15 | -0.05 | 4.71 | 4.32 | 4.79 | 0.42 | -0.26 | -0.09 | 2.506 | 0.918 | 47.47 | 23.7 |
| 5.2 | 5.38 | 5.22 | 5.09 | 0.18 | 0.07 | 0.02 | 4.80 | 4.54 | 4.67 | 0.26 | -0.10 | -0.05 | 2.474 | 0.944 | 49.73 | 23.6 |
| 5.3 | 5.48 | 5.19 | 5.24 | 0.34 | -0.09 | 0.00 | 4.48 | 4.36 | 4.78 | 0.24 | 0.05 | 0.05 | 2.478 | 0.916 | 49.19 | 23.4 |
| 5.4 | 5.93 | 5.49 | 5.20 | 0.46 | -0.11 | -0.03 | 4.79 | 4.68 | 5.20 | 0.31 | -0.09 | 0.02 | 2.543 | 0.962 | 52.63 | 24.5 |
| 5.5 | 5.94 | 5.31 | 4.96 | 0.52 | -0.04 | 0.00 | 5.38 | 5.10 | 5.49 | 0.54 | 0.00 | 0.08 | 2.548 | 1.044 | 58.21 | 25.5 |
| 5.6 | 5.70 | 5.12 | 4.56 | 0.33 | -0.18 | -0.13 | 6.07 | 5.44 | 5.96 | 0.69 | 0.00 | 0.08 | 2.539 | 1.147 | 65.12 | 26.6 |
| 5.7 | 4.86 | 4.56 | 3.72 | 0.28 | -0.17 | -0.14 | 6.48 | 5.70 | 5.86 | 0.70 | -0.13 | -0.02 | 2.431 | 1.237 | 71.44 | 26.9 |
| 5.8 | 4.30 | 4.28 | 3.49 | 0.14 | -0.11 | -0.10 | 6.24 | 5.55 | 5.43 | 0.82 | -0.21 | -0.08 | 2.349 | 1.222 | 71.81 | 26.0 |
| 5.9 | 4.08 | 3.95 | 3.40 | 0.01 | 0.04 | -0.03 | 6.06 | 5.64 | 5.20 | 0.74 | -0.19 | -0.13 | 2.303 | 1.222 | 73.10 | 25.7 |
| 6.0 | 3.97 | 3.67 | 3.44 | 0.00 | 0.04 | 0.09 | 6.11 | 5.31 | 5.03 | 0.82 | -0.14 | -0.10 | 2.270 | 1.208 | 73.48 | 25.2 |
| 6.1 | 3.60 | 3.79 | 3.42 | -0.23 | 0.14 | 0.12 | 6.12 | 5.14 | 5.05 | 0.87 | -0.13 | 0.01 | 2.250 | 1.208 | 74.68 | 25.1 |
| 6.2 | 3.48 | 3.91 | 3.36 | -0.37 | 0.20 | 0.10 | 5.91 | 5.27 | 4.92 | 0.72 | 0.02 | 0.11 | 2.240 | 1.198 | 75.30 | 25.0 |
| 6.3 | 3.44 | 3.75 | 3.49 | -0.33 | 0.08 | 0.00 | 6.04 | 5.53 | 4.90 | 0.66 | 0.17 | 0.17 | 2.248 | 1.221 | 77.98 | 25.3 |
| 6.4 | 3.18 | 3.50 | 3.49 | -0.45 | -0.07 | -0.09 | 6.17 | 5.52 | 5.01 | 0.83 | 0.12 | 0.12 | 2.226 | 1.251 | 81.13 | 25.7 |
| 6.5 | 2.74 | 3.38 | 3.53 | -0.86 | -0.08 | -0.10 | 6.20 | 5.56 | 5.05 | 0.68 | 0.09 | 0.08 | 2.200 | 1.274 | 83.92 | 26.1 |
| 6.6 | 2.40 | 3.24 | 3.55 | -0.88 | -0.17 | -0.14 | 5.80 | 5.49 | 5.27 | 0.28 | 0.04 | 0.03 | 2.165 | 1.275 | 85.28 | 26.0 |
| 6.7 | 2.53 | 3.23 | 3.45 | -0.74 | -0.13 | -0.09 | 5.55 | 5.57 | 5.46 | 0.14 | -0.08 | -0.05 | 2.167 | 1.275 | 86.59 | 25.9 |
| 6.8 | 2.59 | 3.10 | 3.26 | -0.75 | -0.08 | 0.00 | 5.58 | 5.62 | 5.65 | 0.07 | -0.10 | 0.00 | 2.161 | 1.299 | 89.56 | 26.2 |
| 6.9 | 2.48 | 3.02 | 3.02 | -0.68 | -0.01 | -0.06 | 5.71 | 5.74 | 5.69 | -0.11 | -0.10 | 0.09 | 2.147 | 1.330 | 93.01 | 26.6 |
| 7.0 | 2.31 | 2.80 | 2.96 | -0.55 | 0.00 | -0.16 | 5.64 | 5.80 | 5.70 | -0.14 | -0.04 | 0.03 | 2.122 | 1.346 | 95.49 | 26.7 |
| 7.1 | 2.23 | 2.67 | 2.81 | -0.53 | -0.06 | -0.14 | 5.59 | 5.82 | 5.88 | -0.18 | -0.05 | -0.06 | 2.107 | 1.368 | 98.43 | 27.0 |
| 7.2 | 2.25 | 2.51 | 2.62 | -0.42 | 0.00 | -0.06 | 5.52 | 5.84 | 5.94 | -0.27 | -0.15 | -0.13 | 2.090 | 1.380 | 100.71 | 27.0 |
| 7.3 | 2.23 | 2.40 | 2.41 | -0.30 | 0.15 | 0.04 | 5.66 | 5.82 | 6.00 | -0.20 | -0.06 | -0.05 | 2.078 | 1.402 | 103.76 | 27.4 |
| 7.4 | 2.16 | 2.39 | 2.31 | -0.38 | 0.02 | -0.03 | 5.69 | 5.86 | 6.01 | -0.12 | 0.11 | 0.04 | 2.071 | 1.414 | 106.08 | 27.6 |
| 7.5 | 2.11 | 2.35 | 2.15 | -0.41 | -0.10 | -0.09 | 5.84 | 6.04 | 6.22 | -0.26 | -0.06 | -0.02 | 2.076 | 1.452 | 110.40 | 28.3 |
| 7.6 | 2.05 | 2.20 | 1.78 | -0.30 | 0.09 | -0.06 | 6.02 | 6.31 | 6.29 | -0.33 | -0.11 | -0.07 | 2.065 | 1.502 | 115.69 | 29.1 |
| 7.7 | 1.75 | 1.83 | 1.56 | -0.18 | 0.11 | 0.00 | 6.34 | 6.52 | 6.17 | -0.31 | 0.03 | -0.07 | 2.035 | 1.559 | 121.63 | 30.1 |
| 7.8 | 1.33 | 1.45 | 1.43 | -0.21 | 0.05 | 0.03 | 6.37 | 6.60 | 6.19 | -0.22 | 0.13 | 0.01 | 1.993 | 1.603 | 126.72 | 30.8 |
| 7.9 | 1.01 | 1.04 | 1.26 | -0.24 | -0.14 | -0.08 | 6.36 | 6.57 | 6.21 | -0.32 | 0.12 | 0.01 | 1.947 | 1.639 | 131.23 | 31.5 |
| 8.0 | 0.67 | 0.70 | 1.08 | -0.12 | -0.18 | -0.02 | 6.29 | 6.45 | 6.35 | -0.35 | -0.08 | -0.08 | 1.902 | 1.673 | 135.69 | 32.2 |
| 8.1 | 0.41 | 0.45 | 0.70 | -0.11 | -0.04 | 0.01 | 6.16 | 6.27 | 6.43 | -0.29 | -0.17 | -0.02 | 1.848 | 1.701 | 139.66 | 32.8 |
| 8.2 | 0.20 | 0.35 | 0.38 | -0.14 | 0.08 | -0.01 | 6.10 | 6.24 | 6.34 | -0.35 | -0.14 | 0.00 | 1.809 | 1.721 | 143.04 | 33.3 |
| 8.3 | -0.13 | -0.03 | 0.07 | -0.02 | 0.13 | -0.04 | 6.06 | 6.38 | 6.38 | -0.46 | -0.05 | 0.00 | 1.767 | 1.776 | 149.37 | 34.6 |
| 8.4 | -0.49 | -0.61 | -0.48 | 0.19 | 0.15 | -0.05 | 5.83 | 6.11 | 6.21 | -0.38 | 0.06 | -0.02 | 1.666 | 1.817 | 154.67 | 35.9 |
| 8.5 | -0.71 | -0.84 | -0.75 | 0.23 | 0.03 | -0.06 | 5.57 | 5.70 | 5.82 | -0.21 | 0.15 | -0.05 | 1.578 | 1.805 | 155.47 | 36.2 |
| 8.6 | -0.91 | -0.96 | -0.92 | 0.16 | -0.07 | 0.01 | 5.27 | 5.34 | 5.54 | -0.08 | 0.11 | -0.09 | 1.505 | 1.788 | 155.81 | 36.4 |
| 8.7 | -0.97 | -1.00 | -1.05 | 0.07 | -0.11 | 0.03 | 4.98 | 5.08 | 5.22 | -0.10 | 0.01 | 0.00 | 1.447 | 1.760 | 155.19 | 36.3 |
| 8.8 | -1.00 | -1.02 | -1.04 | 0.08 | -0.05 | -0.04 | 4.73 | 4.86 | 4.98 | -0.11 | 0.00 | -0.02 | 1.405 | 1.729 | 154.24 | 35.9 |
| 8.9 | -0.97 | -1.07 | -1.09 | 0.04 | -0.08 | -0.01 | 4.60 | 4.74 | 4.89 | -0.07 | -0.03 | -0.06 | 1.381 | 1.718 | 154.94 | 35.9 |
| 9.0 | -1.10 | -1.17 | -1.30 | 0.00 | -0.02 | 0.03 | 4.50 | 4.54 | 4.75 | -0.15 | -0.06 | -0.03 | 1.334 | 1.723 | 157.16 | 36.6 |
| 9.1 | -1.19 | -1.20 | -1.39 | 0.10 | -0.02 | -0.01 | 4.23 | 4.36 | 4.42 | -0.21 | -0.04 | 0.00 | 1.276 | 1.699 | 156.70 | 36.7 |
| 9.2 | -1.12 | -1.21 | -1.34 | 0.18 | 0.00 | -0.01 | 4.03 | 4.17 | 4.24 | -0.15 | -0.07 | -0.05 | 1.245 | 1.666 | 155.32 | 36.2 |
| 9.3 | -1.09 | -1.19 | -1.39 | 0.19 | 0.07 | 0.04 | 3.96 | 4.10 | 4.11 | -0.05 | -0.04 | -0.02 | 1.228 | 1.652 | 155.71 | 36.1 |
| 9.4 | -1.12 | -1.32 | -1.47 | 0.13 | 0.07 | -0.01 | 3.88 | 4.03 | 3.94 | -0.02 | 0.05 | 0.02 | 1.196 | 1.653 | 157.45 | 36.7 |
| 9.5 | -1.17 | -1.45 | -1.48 | 0.17 | -0.03 | -0.02 | 3.80 | 3.81 | 3.73 | -0.04 | 0.08 | -0.03 | 1.152 | 1.641 | 157.99 | 37.1 |
| 9.6 | -1.25 | -1.44 | -1.48 | 0.17 | -0.09 | 0.01 | 3.71 | 3.59 | 3.59 | 0.09 | 0.01 | -0.02 | 1.117 | 1.625 | 158.07 | 37.3 |
| 9.7 | -1.35 | -1.43 | -1.48 | 0.02 | -0.05 | -0.02 | 3.55 | 3.42 | 3.42 | 0.10 | -0.04 | -0.02 | 1.077 | 1.606 | 157.92 | 37.5 |
| 9.8 | -1.37 | -1.36 | -1.44 | 0.01 | -0.03 | 0.00 | 3.38 | 3.29 | 3.28 | 0.01 | -0.04 | -0.06 | 1.050 | 1.579 | 156.83 | 37.3 |
| 9.9 | -1.38 | -1.39 | -1.41 | 0.03 | -0.02 | 0.06 | 3.22 | 3.20 | 3.21 | 0.02 | -0.04 | -0.04 | 1.025 | 1.565 | 157.03 | 37.4 |
| 10.0 | -1.35 | -1.37 | -1.47 | 0.01 | 0.00 | 0.04 | 3.11 | 3.07 | 3.14 | 0.00 | -0.07 | 0.01 | 1.002 | 1.549 | 156.97 | 37.4 |
| 10.1 | -1.40 | -1.40 | -1.53 | 0.04 | 0.06 | 0.02 | 3.01 | 2.97 | 2.98 | -0.02 | -0.03 | 0.02 | 0.968 | 1.543 | 157.98 | 38.1 |
| 10.2 | -1.43 | -1.38 | -1.54 | 0.04 | 0.02 | 0.00 | 2.84 | 2.81 | 2.81 | 0.02 | 0.03 | 0.02 | 0.928 | 1.520 | 157.15 | 38.4 |
| 10.3 | -1.40 | -1.33 | -1.50 | -0.01 | -0.01 | 0.00 | 2.67 | 2.71 | 2.63 | 0.02 | -0.01 | 0.00 | 0.897 | 1.488 | 155.32 | 38.3 |
| 10.4 | -1.30 | -1.31 | -1.43 | -0.02 | 0.01 | 0.01 | 2.55 | 2.65 | 2.52 | -0.04 | 0.00 | 0.01 | 0.882 | 1.458 | 153.74 | 37.8 |
| 10.5 | -1.26 | -1.32 | -1.39 | 0.03 | -0.01 | -0.01 | 2.53 | 2.56 | 2.43 | -0.06 | 0.00 | 0.00 | 0.869 | 1.441 | 153.40 | 37.6 |
| 10.6 | -1.31 | -1.32 | -1.37 | 0.06 | 0.00 | 0.00 | 2.43 | 2.50 | 2.36 | -0.05 | -0.02 | -0.02 | 0.848 | 1.433 | 153.92 | 38.0 |
| 10.7 | -1.26 | -1.37 | -1.38 | 0.07 | 0.03 | 0.02 | 2.28 | 2.36 | 2.25 | -0.01 | -0.01 | 0.00 | 0.812 | 1.413 | 153.27 | 38.5 |
| 10.8 | -1.19 | -1.30 | -1.34 | 0.04 | 0.02 | 0.01 | 2.22 | 2.22 | 2.13 | 0.00 | 0.03 | 0.02 | 0.793 | 1.381 | 151.16 | 38.1 |
| 10.9 | -1.18 | -1.24 | -1.30 | 0.05 | -0.03 | -0.02 | 2.19 | 2.16 | 2.02 | -0.03 | 0.02 | 0.03 | 0.781 | 1.361 | 150.31 | 37.8 |
| 11.0 | -1.21 | -1.26 | -1.23 | 0.08 | -0.02 | -0.03 | 2.11 | 2.13 | 1.93 | 0.00 | 0.00 | 0.00 | 0.763 | 1.349 | 150.35 | 38.1 |
| 11.1 | -1.20 | -1.31 | -1.18 | 0.07 | -0.01 | -0.01 | 1.97 | 1.99 | 1.87 | 0.04 | -0.01 | -0.01 | 0.732 | 1.329 | 149.47 | 38.6 |
| 11.2 | -1.13 | -1.25 | -1.14 | 0.03 | -0.02 | -0.01 | 1.90 | 1.84 | 1.79 | 0.04 | 0.01 | 0.00 | 0.712 | 1.296 | 147.08 | 38.2 |
| 11.3 | -1.11 | -1.18 | -1.08 | 0.02 | -0.04 | -0.03 | 1.84 | 1.75 | 1.74 | 0.01 | -0.01 | -0.01 | 0.700 | 1.270 | 145.49 | 37.9 |
| 11.4 | -1.08 | -1.11 | -1.06 | 0.04 | -0.02 | -0.01 | 1.75 | 1.68 | 1.68 | 0.00 | -0.04 | -0.03 | 0.684 | 1.245 | 143.87 | 37.7 |
| 11.5 | -1.02 | -1.04 | -0.99 | 0.06 | -0.01 | 0.00 | 1.66 | 1.61 | 1.60 | 0.01 | -0.03 | -0.01 | 0.671 | 1.210 | 141.05 | 36.9 |
| 11.6 | -0.94 | -0.97 | -0.90 | 0.07 | -0.01 | -0.01 | 1.64 | 1.60 | 1.60 | 0.05 | -0.04 | -0.01 | 0.681 | 1.184 | 139.18 | 35.6 |
| 11.7 | -0.93 | -0.96 | -0.89 | 0.04 | 0.01 | 0.00 | 1.64 | 1.57 | 1.61 | 0.07 | -0.05 | -0.02 | 0.681 | 1.179 | 139.86 | 35.4 |
| 11.8 | -0.93 | -0.95 | -0.93 | 0.00 | 0.04 | 0.00 | 1.58 | 1.53 | 1.58 | 0.07 | -0.03 | -0.02 | 0.666 | 1.175 | 140.52 | 35.9 |
| 11.9 | -0.90 | -0.94 | -0.92 | 0.00 | 0.04 | 0.00 | 1.53 | 1.46 | 1.49 | 0.04 | 0.00 | -0.02 | 0.645 | 1.157 | 139.54 | 36.2 |
| 12.0 | -0.90 | -0.89 | -0.89 | -0.01 | 0.01 | 0.01 | 1.48 | 1.40 | 1.46 | 0.04 | 0.02 | -0.02 | 0.635 | 1.139 | 138.50 | 36.0 |
| 12.1 | -0.89 | -0.86 | -0.92 | -0.02 | -0.02 | 0.01 | 1.42 | 1.35 | 1.40 | 0.02 | 0.01 | 0.00 | 0.617 | 1.127 | 138.22 | 36.5 |
| 12.2 | -0.87 | -0.82 | -0.89 | 0.01 | -0.01 | 0.00 | 1.34 | 1.29 | 1.29 | 0.01 | -0.02 | -0.01 | 0.593 | 1.100 | 136.06 | 36.7 |
| 12.5 | -0.72 | -0.72 | -0.69 | -0.02 | -0.01 | 0.00 | 1.21 | 1.18 | 1.18 | 0.02 | -0.02 | -0.02 | 0.580 | 1.025 | 129.80 | 34.6 |
| 13.0 | -0.56 | -0.51 | -0.51 | -0.01 | 0.01 | -0.01 | 1.03 | 1.01 | 1.00 | 0.01 | 0.01 | -0.01 | 0.555 | 0.914 | 120.46 | 31.7 |
| 13.5 | -0.40 | -0.41 | -0.40 | 0.02 | 0.01 | 0.00 | 0.97 | 0.98 | 0.96 | 0.00 | 0.01 | 0.01 | 0.570 | 0.853 | 116.70 | 28.6 |
| 14.0 | -0.33 | -0.32 | -0.32 | -0.01 | 0.00 | 0.00 | 0.84 | 0.87 | 0.88 | -0.01 | 0.00 | 0.00 | 0.545 | 0.788 | 111.86 | 27.5 |
| 14.5 | -0.22 | -0.22 | -0.20 | -0.01 | 0.00 | 0.01 | 0.80 | 0.80 | 0.79 | 0.01 | -0.01 | 0.00 | 0.554 | 0.720 | 105.87 | 24.5 |
| 15.0 | -0.12 | -0.13 | -0.13 | 0.01 | 0.01 | 0.00 | 0.75 | 0.76 | 0.74 | 0.01 | 0.01 | -0.01 | 0.564 | 0.665 | 101.17 | 21.9 |
| 15.5 | -0.09 | -0.06 | -0.07 | -0.01 | 0.01 | 0.01 | 0.75 | 0.72 | 0.72 | 0.01 | 0.01 | 0.01 | 0.575 | 0.636 | 99.92 | 20.3 |
| 16.0 | -0.03 | -0.02 | -0.04 | -0.01 | -0.01 | 0.00 | 0.68 | 0.69 | 0.69 | 0.01 | 0.03 | 0.01 | 0.573 | 0.601 | 97.39 | 19.2 |
| 16.5 | 0.00 | -0.01 | 0.00 | 0.01 | -0.01 | 0.00 | 0.64 | 0.65 | 0.63 | 0.00 | 0.01 | 0.01 | 0.565 | 0.569 | 95.18 | 18.5 |
| 17.0 | 0.02 | 0.02 | 0.02 | -0.02 | -0.02 | -0.01 | 0.58 | 0.59 | 0.58 | 0.00 | 0.01 | 0.00 | 0.548 | 0.531 | 91.48 | 18.2 |
| 17.5 | 0.05 | 0.06 | 0.06 | -0.02 | -0.01 | 0.00 | 0.52 | 0.52 | 0.53 | -0.02 | 0.00 | 0.00 | 0.541 | 0.485 | 86.10 | 17.1 |
| 18.0 | 0.11 | 0.10 | 0.10 | 0.00 | 0.00 | 0.00 | 0.49 | 0.49 | 0.49 | -0.01 | 0.00 | 0.00 | 0.551 | 0.444 | 81.01 | 15.3 |
| 18.5 | 0.13 | 0.11 | 0.12 | 0.01 | 0.00 | 0.00 | 0.46 | 0.48 | 0.47 | -0.01 | 0.00 | 0.00 | 0.549 | 0.427 | 79.98 | 14.9 |
| 19.0 | 0.13 | 0.13 | 0.13 | 0.00 | -0.01 | 0.00 | 0.41 | 0.41 | 0.41 | -0.01 | -0.01 | -0.01 | 0.528 | 0.387 | 74.61 | 15.0 |
| 19.5 | 0.19 | 0.18 | 0.18 | 0.00 | -0.01 | 0.00 | 0.35 | 0.35 | 0.34 | 0.00 | 0.00 | 0.00 | 0.536 | 0.324 | 64.10 | 13.0 |
| 20.0 | 0.23 | 0.22 | 0.22 | 0.00 | 0.00 | 0.00 | 0.34 | 0.33 | 0.32 | 0.01 | -0.01 | 0.00 | 0.558 | 0.297 | 60.19 | 11.3 |
| 20.5 | 0.24 | 0.24 | 0.26 | 0.00 | 0.00 | 0.00 | 0.31 | 0.30 | 0.30 | 0.01 | 0.00 | 0.00 | 0.567 | 0.271 | 56.38 | 10.3 |
| 21.0 | 0.27 | 0.28 | 0.29 | 0.00 | 0.00 | 0.00 | 0.28 | 0.28 | 0.29 | 0.00 | 0.00 | 0.00 | 0.581 | 0.243 | 51.72 | 9.2 |
| 21.5 | 0.30 | 0.30 | 0.30 | 0.00 | 0.00 | 0.00 | 0.26 | 0.27 | 0.26 | 0.00 | -0.01 | 0.00 | 0.590 | 0.223 | 48.68 | 8.5 |
| 22.0 | 0.32 | 0.32 | 0.32 | 0.00 | 0.00 | 0.00 | 0.24 | 0.24 | 0.24 | 0.00 | 0.00 | 0.00 | 0.601 | 0.199 | 44.31 | 7.6 |
| 22.5 | 0.34 | 0.34 | 0.35 | 0.00 | 0.00 | 0.00 | 0.22 | 0.22 | 0.22 | 0.00 | 0.00 | 0.00 | 0.614 | 0.181 | 41.24 | 6.9 |

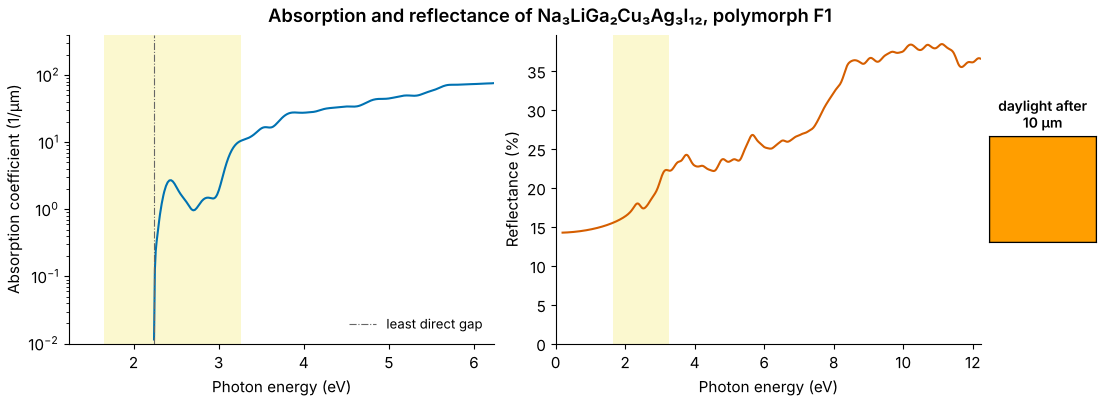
The absorption coefficient of the mean permittivity (left), and the reflectance face on as a mean over polarisations, smoothed by 0.05 eV (middle), moved up by 0.59 eV to HSE06's gap. Yellow marks the visible range. The square is the colour of daylight after 10 µm of the crystal, with no loss to reflection.

Daylight that has passed 10 µm of the crystal has the CIELAB coordinates L* 78, a* 43, b* 133, which is orange. With no shift it has L* 0, a* 0, b* 0, which is black. Daylight and the eye are the CIE's standards, D65 and the observer of 1931.

These are the most prominent peaks of the mean ε₂ between bands below 12 eV, after smoothing by 0.1 eV. The shares are those of the transitions within 0.25 eV of each, by the shells on which they start and end.

| Energy (eV) | ε₂ | Largest shares |
| --- | --- | --- |
| 2.46 | 0.38 | Cu d → I p 12%, Cu d → I s 11% and Cu d → Ag s 10% |
| 7.86 | 6.37 | I p → I d 11%, I p → I p 10% and Cu d → I d 10% |

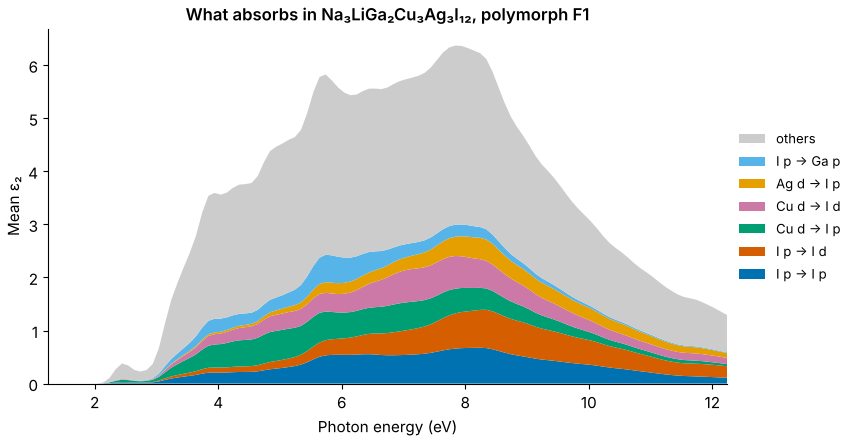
The mean ε₂, moved up by 0.59 eV to HSE06's gap, smoothed by 0.1 eV and split by the shells on which its transitions start and end. The shares are those at the coarser mesh's points, by the states' weights in the atoms' spheres.

#### Energy loss and films

A fast electron loses energy in proportion to −Im(1/ε), which peaks at a plasmon, where ε₁ passes through zero. A peak at which ε₁ stays far from zero comes from transitions between bands, and the main plasmon can lie above the range shown. Local fields, which are left out, move such peaks, and transitions above 30 eV count here only by their static part.

A free-standing film of thickness d passes the share |(1 − r²) e^(iδ) / (1 − r² e^(2iδ))|² of the light, with r = (√ε − 1)/(√ε + 1) and δ = 2π √ε d/λ. The table gives it in %, for the mean permittivity.

| Wavelength (nm) | 50 nm | 200 nm | 1000 nm |
| --- | --- | --- | --- |
| 193 | 1.2 | 0.0 | 0.0 |
| 248 | 7.3 | 0.0 | 0.0 |
| 355 | 29.9 | 2.6 | 0.0 |
| 405 | 43.8 | 28.6 | 1.7 |
| 486 | 46.8 | 63.3 | 13.3 |
| 589 | 53.3 | 54.4 | 93.6 |
| 656 | 57.6 | 53.8 | 89.2 |
| 1064 | 76.3 | 85.0 | 73.4 |
| 1550 | 86.9 | 57.2 | 89.8 |
| 2500 | 94.4 | 61.4 | 75.1 |

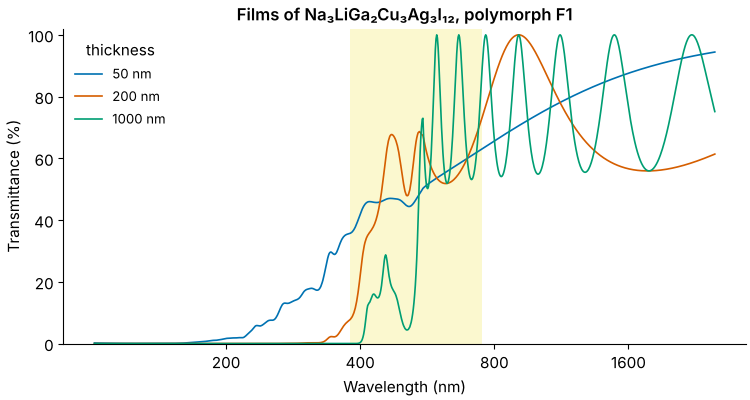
The transmittance of free-standing films of fine grains, with their interference fringes, moved up by 0.59 eV to HSE06's gap. Yellow marks the visible range.

#### Refractive index

Under the gap the principal indices are the roots of the tensor's eigenvalues, and the birefringence is the greatest less the least. The lattice's part, which lowers the index in the infrared, is left out.

| Wavelength (nm) | Least | Middle | Greatest | Mean | Birefringence |
| --- | --- | --- | --- | --- | --- |
| 589 | 2.315 | 2.408 | 2.420 | 2.381 | 0.105 |
| 656 | 2.281 | 2.359 | 2.364 | 2.335 | 0.083 |
| 1064 | 2.213 | 2.262 | 2.278 | 2.251 | 0.064 |
| 1550 | 2.195 | 2.238 | 2.255 | 2.229 | 0.060 |
| 2500 | 2.185 | 2.226 | 2.243 | 2.218 | 0.058 |
| 5000 | 2.180 | 2.220 | 2.237 | 2.213 | 0.057 |

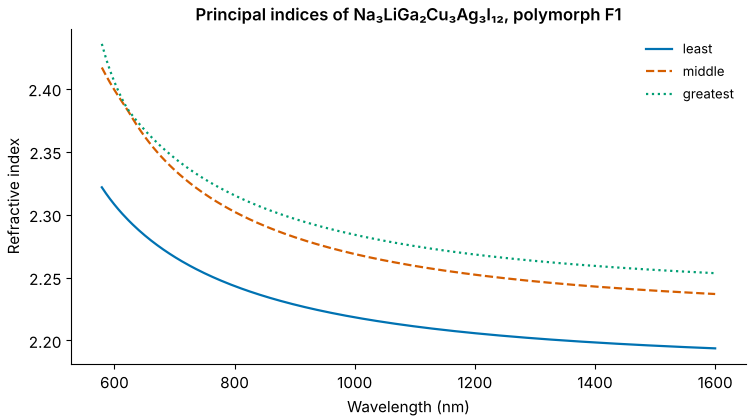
The three principal refractive indices where the crystal doesn't absorb by direct transitions, moved up by 0.59 eV to HSE06's gap. The lattice's part is left out.

Up to 1.68 eV the mean permittivity fits Sellmeier's form n² = 2.9278 + 1.9610 λ²/(λ² − 0.09512), with λ in µm, and misses by 2.0e-04 as a root mean square. From it come the group index, n − λ dn/dλ, and the dispersion of the group velocity, λ³/(2πc²) d²n/dλ². The lattice's part, which turns the dispersion negative in the infrared, is left out.

| Wavelength (nm) | Index | Group index | Dispersion (fs²/mm) |
| --- | --- | --- | --- |
| 1064 | 2.251 | 2.339 | 547 |
| 1550 | 2.229 | 2.267 | 326 |
| 2500 | 2.218 | 2.232 | 188 |

#### Excitons

The band structure's run gave the edges' curvatures along x, y and z, as inverse masses in units of the free electron's: 1.522, 2.394, 0.000 for holes and 2.887, 3.622, 0.021 for electrons. Their means are 1.305 and 2.177, so the reduced mass is μ = 1/(1.305 + 2.177) = 0.287. With the electronic permittivity ε = 4.89, the hydrogen model binds an exciton by 13.606 eV × μ/ε² = 164 meV, at a radius of 0.529 Å × ε/μ = 9.0 Å. The model leaves out the masses' anisotropy, and the lattice's own screening, which would lower the binding. kT at 300 K is 25.9 meV.

#### As a solar absorber

A film of thickness d with a mirror behind it absorbs the share 1 − exp(−2αd) of each energy in the standard spectrum AM1.5G (ASTM G173, 1000 W/m²), which gives its short-circuit current J. Its dark current is taken as the emission of a perfect absorber with its gap of 2.2410 eV, without spin–orbit coupling, at 300 K: J₀ = 2πq (kT)³ (x² + 2x + 2) exp(−x)/(h³c²) = 4.74e-32 mA/cm², with q the electron's charge and x the gap over kT. So a weak edge lowers the current, and isn't allowed to raise the open-circuit voltage, V = kT ln(J/J₀ + 1)/q. The efficiency is the greatest power on the diode's curve, J × V × the fill factor, over the sunlight's. All the sunlight above the gap would give 9.9 mA/cm² and 17.7%, which is Shockley and Queisser's limit. Defects, reflection and transport are left out.

| Thickness (nm) | J (mA/cm²) | Share of the light above the gap (%) | V (V) | Fill factor | Efficiency (%) |
| --- | --- | --- | --- | --- | --- |
| 50 | 2.19 | 22 | 1.885 | 0.928 | 3.8 |
| 100 | 3.46 | 35 | 1.897 | 0.929 | 6.1 |
| 200 | 5.13 | 52 | 1.907 | 0.929 | 9.1 |
| 500 | 7.60 | 77 | 1.917 | 0.929 | 13.5 |
| 1000 | 8.95 | 90 | 1.921 | 0.929 | 16.0 |
| 2000 | 9.53 | 96 | 1.923 | 0.929 | 17.0 |
| 5000 | 9.78 | 99 | 1.924 | 0.929 | 17.5 |

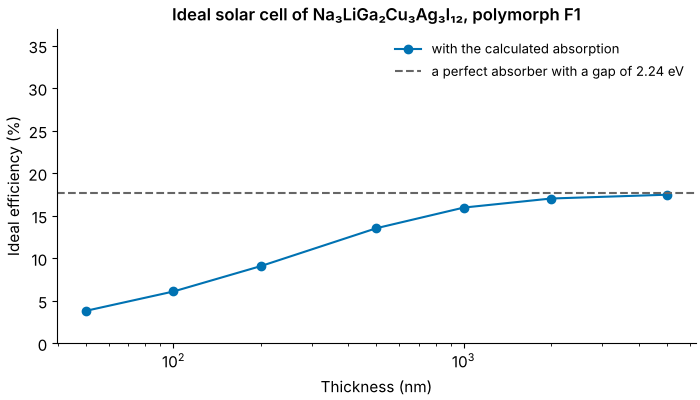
An ideal solar cell's efficiency against the film's thickness, with two passes of the light and a perfect absorber's dark current.

#### Error bars

Each value was found again from the coarser mesh's spectrum, and with the gap raised by its own error bar. Its error bar is the root of the sum of the two changes' squares. That covers the sampling of the Brillouin zone alone, and not along a₃, where both meshes have the same count. The last column has each value with r²SCAN+rVV10's own gap, and so shows how much it hangs on the functional. Neither covers excitons, local fields or the lattice's motion.

|  | Finer mesh | Coarser mesh | Gap raised by its error bar | ± | With no shift |
| --- | --- | --- | --- | --- | --- |
| Mean electronic permittivity after the shift | 4.889 | 4.887 | 4.816 | 0.072 | 5.315 |
| Least principal permittivity | 4.748 | 4.733 | 4.681 | 0.068 | 5.136 |
| Greatest principal permittivity | 4.997 | 4.998 | 4.921 | 0.076 | 5.445 |
| Mean index at 589 nm | 2.3809 | 2.3740 | 2.3454 | 0.0361 | – |
| Birefringence at 589 nm without local fields | 0.1049 | 0.1036 | 0.0872 | 0.0177 | – |
| Energy at which absorption first reaches 1 per µm (eV) | 2.320 | 2.442 | 2.433 | 0.166 | 1.748 |
| Absorption 0.5 eV above the least direct gap (1/µm) | 1.04 | 1.83 | 1.09 | 0.80 | 0.80 |
| Absorption 1 eV above the least direct gap (1/µm) | 10.18 | 7.89 | 10.56 | 2.32 | 8.23 |
| Ideal solar efficiency of a 500 nm film (%) | 13.54 | 11.61 | 11.88 | 2.55 | 22.09 |
| Ideal solar efficiency of a 2 µm film (%) | 17.03 | 13.94 | 14.85 | 3.79 | 28.60 |
| Solar limit of a perfect absorber with the same gap (%) | 17.72 | 17.72 | 15.35 | 2.37 | 29.93 |
| Reflectance at 589 nm (%) | 16.68 | 16.58 | 16.17 | 0.52 | 18.68 |

The error bar of HSE06's gaps is the 0.1153 eV between its two meshes, and covers the mesh alone.

#### Limits

The shift rests on HSE06. Another hybrid can give another gap, which the error bars don't cover.

Local fields differ between the axes, so they can change the birefringence by far more than its error bar here. A self-consistent response to a field includes them, and this spectrum doesn't.

Gaussians at a few k-points give the absorption just above the edge as separate bumps, and what they spill under the least direct gap is cut from ε₂ but kept in ε₁. So the onset and any thin film's efficiency are rough.



Further known sources of error: the limited number of empty bands.

## Carrier masses

The bands are VASP's, in r²SCAN, with a Hubbard U where the polymorph has one.

### Carrier masses of Na3LiGa2Cu3Ag3I12 (F1)

State F1-1432 stands for 99% of the polymorph at 300 K. Values are also given for F1-1, which has no share of its own.

### Ordering F1-1432

#### The bands

The cell, in Å, is the one relaxed in r²SCAN+rVV10, with 48 atoms. Tensors below are in its Cartesian frame, directions in square brackets are the nearest short multiples of its vectors, within 8°, and k-points are fractions of its reciprocal vectors.

```
    7.7363    -0.0252     0.0106
    2.7399     7.2484     0.0092
    0.3070     0.2101    26.9192
```

The density was found in r²SCAN without spin–orbit coupling, in VASP, with plane waves to 500 eV on a 4×4×2 mesh. rVV10, which serves the forces, is left out.

VASP printed these iterations, with the energy, its change and the residuals:

```
       N       E                     dE             d eps       ncg     rms          rms(c)
DAV:   1    -0.876823538272E+03   -0.87682E+03   -0.18459E+01 17415   0.225E+01    0.934E+00
DAV:   2    -0.876089515294E+03    0.73402E+00   -0.70419E+00 15270   0.245E+01    0.740E+00
DAV:   3    -0.876152221468E+03   -0.62706E-01   -0.21205E+00 18270   0.747E+00    0.457E+00
DAV:   4    -0.876152541739E+03   -0.32027E-03   -0.33353E-01 18585   0.334E+00    0.354E+00
DAV:   5    -0.876156976576E+03   -0.44348E-02   -0.95732E-02 15780   0.184E+00    0.279E+00
DAV:   6    -0.876164579969E+03   -0.76034E-02   -0.85492E-02 17160   0.167E+00    0.269E+00
DAV:   7    -0.876166630586E+03   -0.20506E-02   -0.70287E-02 18810   0.948E-01    0.179E+00
DAV:   8    -0.876166508417E+03    0.12217E-03   -0.18343E-02 17100   0.782E-01    0.243E+00
DAV:   9    -0.876167656632E+03   -0.11482E-02   -0.78418E-03 18270   0.428E-01    0.309E+00
DAV:  10    -0.876167723344E+03   -0.66711E-04   -0.17207E-03 14235   0.128E-01    0.361E+00
DAV:  11    -0.876167896939E+03   -0.17360E-03   -0.56060E-04 12120   0.902E-02    0.358E+00
DAV:  12    -0.876167381530E+03    0.51541E-03   -0.80555E-04 12645   0.912E-02    0.228E+00
DAV:  13    -0.876166347267E+03    0.10343E-02   -0.34332E-04 11295   0.764E-02    0.815E-01
DAV:  14    -0.876166606461E+03   -0.25919E-03   -0.90928E-05  6660   0.101E-01    0.118E+00
DAV:  15    -0.876166362247E+03    0.24421E-03   -0.72694E-05  6315   0.421E-02    0.865E-01
DAV:  16    -0.876166268430E+03    0.93816E-04   -0.59542E-05  6300   0.334E-02    0.715E-01
DAV:  17    -0.876166129165E+03    0.13926E-03   -0.54019E-05  6570   0.409E-02    0.491E-01
DAV:  18    -0.876166010314E+03    0.11885E-03   -0.14052E-04  7695   0.280E-02    0.164E-01
DAV:  19    -0.876166014791E+03   -0.44762E-05   -0.27078E-05  6300   0.210E-02
   1 F= -.87616601E+03 E0= -.87616601E+03  d E =-.730054E-71
```

Transport needs the bands' slopes within a few kT of each edge, which a uniform mesh smooths over where a valley is narrow. So the levels were found on a 6×6×2 mesh, and its spacing was then halved, up to three times, wherever a band bends sharply near an edge. That gave 75 distinct k-points, 40 of them on the uniform mesh. 24 valence and 6 conduction bands come within 1.2 eV of the edges, and BoltzTraP2 fitted each by a Fourier series that reaches 99 Å in real space. The density, the levels and the fit took 8931 s on 60 CPUs (AMD EPYC).

These are the levels in eV that VASP returned at those k-points, beginning with the nearest to either edge. V1 is the highest valence level and C1 the lowest conduction level.

| k | V3 | V2 | V1 | C1 | C2 | C3 |
| --- | --- | --- | --- | --- | --- | --- |
| (0, 0, 0) | 2.9230 | 2.9515 | 3.0139 | 4.6881 | 5.3835 | 5.5449 |
| (0, 0, 0.5) | 2.9000 | 2.9688 | 3.0140 | 4.6888 | 5.3442 | 5.5757 |
| (0, 0, 0.25) | 2.9100 | 2.9619 | 3.0140 | 4.6885 | 5.3632 | 5.5544 |
| (0.083, 0.083, −0.25) | 2.8963 | 2.9543 | 2.9904 | 4.7435 | 5.4012 | 5.5815 |
| (0.083, 0.083, 0) | 2.9000 | 2.9414 | 2.9903 | 4.7431 | 5.4208 | 5.5751 |
| (0.083, 0.083, 0.25) | 2.8911 | 2.9334 | 2.9903 | 4.7438 | 5.3954 | 5.5851 |
| (0.083, 0.083, 0.5) | 2.8902 | 2.9472 | 2.9903 | 4.7442 | 5.3783 | 5.6026 |
| (0.083, 0, 0.5) | 2.8847 | 2.9448 | 2.9763 | 4.7583 | 5.3914 | 5.5839 |
| (0.083, 0, 0.25) | 2.8927 | 2.9352 | 2.9762 | 4.7585 | 5.3937 | 5.5788 |
| (0, 0.083, 0.5) | 2.8871 | 2.9450 | 2.9738 | 4.7578 | 5.3964 | 5.5891 |
| (0, 0.083, 0.25) | 2.8926 | 2.9337 | 2.9736 | 4.7568 | 5.4087 | 5.5802 |
| (0.083, 0, 0) | 2.9043 | 2.9359 | 2.9736 | 4.7575 | 5.4031 | 5.5928 |
| (0.083, 0, −0.25) | 2.8949 | 2.9476 | 2.9731 | 4.7572 | 5.4044 | 5.5777 |
| (0, 0.083, 0) | 2.9027 | 2.9373 | 2.9719 | 4.7569 | 5.4111 | 5.5919 |
| (0, 0.083, −0.25) | 2.8957 | 2.9496 | 2.9714 | 4.7578 | 5.4020 | 5.5820 |
| (0.167, 0.083, −0.25) | 2.8513 | 2.9203 | 2.9582 | 4.8583 | 5.4616 | 5.6241 |
| (0.167, 0.083, 0.5) | 2.8559 | 2.9053 | 2.9579 | 4.8595 | 5.4486 | 5.6222 |
| (0.083, 0.167, −0.25) | 2.8492 | 2.9226 | 2.9557 | 4.8570 | 5.4701 | 5.6303 |
| (0.167, 0.083, 0.25) | 2.8474 | 2.8974 | 2.9554 | 4.8595 | 5.4519 | 5.6156 |
| (0.083, 0.167, 0.5) | 2.8564 | 2.9069 | 2.9552 | 4.8574 | 5.4601 | 5.6388 |
| (0.167, 0.083, 0) | 2.8463 | 2.9151 | 2.9552 | 4.8583 | 5.4622 | 5.6359 |
| (0.083, 0.167, 0) | 2.8443 | 2.9154 | 2.9537 | 4.8563 | 5.4762 | 5.6463 |
| (0.083, 0.167, 0.25) | 2.8505 | 2.8959 | 2.9537 | 4.8566 | 5.4684 | 5.6344 |
| (0.167, 0, 0.5) | 2.8266 | 2.8757 | 2.9343 | 4.9324 | 5.5118 | 5.6245 |
| (0, 0.167, 0.5) | 2.8228 | 2.8793 | 2.9301 | 4.9296 | 5.5224 | 5.6555 |
| (0.167, 0, 0) | 2.8060 | 2.8941 | 2.9270 | 4.9316 | 5.4630 | 5.7095 |
| (0.167, 0.167, −0.25) | 2.8505 | 2.9228 | 2.9258 | 4.8957 | 5.4842 | 5.5760 |
| (0.167, 0.167, 0) | 2.8412 | 2.9174 | 2.9247 | 4.8954 | 5.4978 | 5.5793 |
| (0.167, 0.167, 0.25) | 2.8500 | 2.8964 | 2.9243 | 4.8964 | 5.4717 | 5.5849 |
| (0.167, 0.167, 0.5) | 2.8625 | 2.9039 | 2.9242 | 4.8966 | 5.4607 | 5.5820 |
| (0, 0.167, 0) | 2.8047 | 2.8930 | 2.9241 | 4.9283 | 5.4864 | 5.7044 |
| (0.25, 0.167, −0.25) | 2.7850 | 2.8790 | 2.9091 | 5.0421 | 5.4693 | 5.5321 |
| (0.167, 0.25, −0.25) | 2.7837 | 2.8794 | 2.9076 | 5.0397 | 5.4698 | 5.5392 |
| (0.25, 0.167, 0) | 2.7805 | 2.8731 | 2.9071 | 5.0423 | 5.4677 | 5.5386 |
| (0.167, 0.25, 0) | 2.7815 | 2.8717 | 2.9065 | 5.0395 | 5.4665 | 5.5438 |
| (0.167, 0.25, 0.25) | 2.8115 | 2.8595 | 2.8987 | 5.0399 | 5.4680 | 5.5364 |
| (0.25, 0.167, 0.25) | 2.8121 | 2.8592 | 2.8984 | 5.0433 | 5.4670 | 5.5320 |
| (0.25, 0.167, 0.5) | 2.8085 | 2.8725 | 2.8982 | 5.0431 | 5.4687 | 5.5251 |
| (0.167, 0.25, 0.5) | 2.8063 | 2.8750 | 2.8970 | 5.0401 | 5.4717 | 5.5309 |
| (0.25, 0.25, −0.25) | 2.7891 | 2.8286 | 2.8877 | 5.1139 | 5.3413 | 5.5119 |
| (0.25, 0.25, 0) | 2.7782 | 2.8286 | 2.8851 | 5.1143 | 5.3406 | 5.5148 |
| (0.333, 0.167, 0) | 2.7364 | 2.8246 | 2.8744 | 5.2556 | 5.3972 | 5.5971 |
| (0.167, 0.333, 0) | 2.7332 | 2.8204 | 2.8735 | 5.2528 | 5.3951 | 5.6056 |
| (0.25, 0.25, 0.5) | 2.8133 | 2.8287 | 2.8703 | 5.1145 | 5.3418 | 5.5064 |
| (0.25, 0.25, 0.25) | 2.8043 | 2.8286 | 2.8681 | 5.1149 | 5.3411 | 5.5092 |
| (0.333, 0.167, 0.5) | 2.7498 | 2.8304 | 2.8658 | 5.2559 | 5.3992 | 5.6073 |
| (0.167, 0.333, 0.5) | 2.7428 | 2.8340 | 2.8636 | 5.2527 | 5.3995 | 5.6143 |
| (0.333, 0.333, 0) | 2.7145 | 2.7222 | 2.8587 | 5.1549 | 5.3524 | 5.4781 |
| (0.5, 0.5, 0.5) | 2.5798 | 2.6380 | 2.8554 | 5.0175 | 5.4141 | 5.5264 |
| (0.333, 0.333, 0.5) | 2.7221 | 2.7414 | 2.8551 | 5.1552 | 5.3529 | 5.4739 |
| (0.5, 0.5, 0) | 2.5798 | 2.6322 | 2.8490 | 5.0173 | 5.4190 | 5.5237 |
| (0.167, −0.167, 0.5) | 2.6869 | 2.7324 | 2.8485 | 5.2084 | 5.7594 | 5.8220 |
| (0.167, −0.167, 0) | 2.6519 | 2.7334 | 2.8472 | 5.2029 | 5.6969 | 5.9117 |
| (0.333, 0, 0.5) | 2.6717 | 2.7750 | 2.8345 | 5.3151 | 5.6882 | 5.7744 |
| (0.333, 0, 0) | 2.6508 | 2.7765 | 2.8343 | 5.3108 | 5.6466 | 5.7677 |
| (0, 0.333, 0.5) | 2.6629 | 2.7662 | 2.8321 | 5.3067 | 5.7040 | 5.7823 |
| (0, 0.333, 0) | 2.6450 | 2.7667 | 2.8305 | 5.3000 | 5.6959 | 5.7407 |
| (0.5, 0.333, 0) | 2.6264 | 2.6775 | 2.8124 | 5.1105 | 5.5840 | 5.6709 |
| (0.333, 0.5, 0) | 2.6216 | 2.6790 | 2.8109 | 5.1131 | 5.5858 | 5.6597 |
| (0.333, 0.5, 0.5) | 2.6176 | 2.6954 | 2.8085 | 5.1130 | 5.5845 | 5.6651 |
| (0.5, 0.333, 0.5) | 2.6181 | 2.6967 | 2.8075 | 5.1095 | 5.5872 | 5.6694 |
| (0.167, −0.333, 0.5) | 2.5905 | 2.6089 | 2.7812 | 5.3116 | 5.8856 | 5.9475 |
| (0.333, −0.167, 0.5) | 2.5997 | 2.6336 | 2.7804 | 5.3120 | 5.8708 | 5.9788 |
| (0.167, −0.333, 0) | 2.5767 | 2.6403 | 2.7727 | 5.3056 | 5.9110 | 5.9552 |
| (0, 0.5, 0.5) | 2.6350 | 2.6628 | 2.7721 | 5.4132 | 5.6780 | 5.8756 |
| (0.333, −0.167, 0) | 2.5898 | 2.6623 | 2.7704 | 5.3064 | 5.9229 | 5.9504 |
| (0.5, 0.167, 0) | 2.6486 | 2.7047 | 2.7695 | 5.3142 | 5.7289 | 5.7910 |
| (0.167, 0.5, 0) | 2.6461 | 2.6873 | 2.7677 | 5.3229 | 5.7035 | 5.8081 |
| (0.5, 0, 0.5) | 2.6477 | 2.7165 | 2.7671 | 5.4140 | 5.6776 | 5.8690 |
| (0.5, 0.167, 0.5) | 2.6487 | 2.6955 | 2.7665 | 5.3158 | 5.7315 | 5.8171 |
| (0.5, 0, 0) | 2.6560 | 2.7026 | 2.7660 | 5.4047 | 5.6676 | 5.9162 |
| (0, 0.5, 0) | 2.6518 | 2.6562 | 2.7646 | 5.4013 | 5.6720 | 5.9419 |
| (0.167, 0.5, 0.5) | 2.6390 | 2.6934 | 2.7640 | 5.3247 | 5.7124 | 5.8242 |
| (0.333, −0.333, 0) | 2.5547 | 2.6227 | 2.7244 | 5.2113 | 5.8086 | 5.9620 |
| (0.333, −0.333, 0.5) | 2.5958 | 2.6408 | 2.7048 | 5.2111 | 5.8178 | 5.9621 |

BoltzTraP2 returned 3.0140 eV for the valence band's top and 4.6881 eV for the conduction band's bottom. Their difference is a gap of 1.674 eV, against 1.651 eV in the run that relaxed the cell, which had rVV10 and other settings. A semilocal gap is too narrow, and a hybrid functional widens it by mixing in exact exchange. In separate runs in our DFT code, the dielectric-dependent hybrid of r²SCAN made this state's gap 1.100 eV wider than r²SCAN did, so for transport the two sides were moved that much further apart. That matters only for carriers that heat excites across it, and leaves the masses as they are.

A series can swing between its points, so 32 further k-points beside the edges were calculated and kept out of the fit:

| k | V1 calculated | V1 fitted | C1 calculated | C1 fitted |
| --- | --- | --- | --- | --- |
| (0.005, −0.012, −0.022) | 3.0121 | 3.0118 | 4.6905 | 4.6905 |
| (−0.026, −0.009, 0.056) | 3.0110 | 3.0103 | 4.6931 | 4.6932 |
| (−0.016, 0.032, −0.141) | 2.9993 | 2.9982 | 4.7081 | 4.7083 |
| (−0.068, 0.059, 0.114) | 2.9322 | 2.9435 | 4.8114 | 4.8101 |
| (0.005, −0.012, 0.478) | 3.0121 | 3.0120 | 4.6913 | 4.6913 |
| (−0.026, −0.009, −0.444) | 3.0111 | 3.0108 | 4.6939 | 4.6940 |
| (−0.016, 0.032, 0.359) | 2.9990 | 2.9987 | 4.7080 | 4.7081 |
| (−0.068, 0.059, −0.387) | 2.9449 | 2.9469 | 4.8131 | 4.8116 |
| (0.005, 0.155, −0.022) | 2.9329 | 2.9327 | 4.8939 | 4.8936 |
| (−0.026, 0.158, 0.056) | 2.9120 | 2.9134 | 4.9471 | 4.9457 |
| (−0.016, 0.199, −0.141) | 2.9022 | 2.9012 | 5.0306 | 5.0313 |
| (−0.068, 0.226, 0.114) | 2.8582 | 2.8629 | 5.1651 | 5.1635 |
| (0.005, 0.155, 0.478) | 2.9388 | 2.9384 | 4.8949 | 4.8946 |
| (−0.026, 0.158, −0.444) | 2.9205 | 2.9189 | 4.9490 | 4.9474 |
| (−0.016, 0.199, 0.359) | 2.9000 | 2.9040 | 5.0305 | 5.0323 |
| (−0.068, 0.226, −0.387) | 2.8628 | 2.8652 | 5.1691 | 5.1667 |
| (0.171, −0.012, −0.022) | 2.9173 | 2.9180 | 4.9606 | 4.9605 |
| (0.14, −0.009, 0.056) | 2.9347 | 2.9350 | 4.8821 | 4.8809 |
| (0.15, 0.032, −0.141) | 2.9533 | 2.9530 | 4.8550 | 4.8557 |
| (0.099, 0.059, 0.114) | 2.9875 | 2.9875 | 4.7502 | 4.7504 |
| (0.171, −0.012, 0.478) | 2.9245 | 2.9252 | 4.9618 | 4.9616 |
| (0.14, −0.009, −0.444) | 2.9424 | 2.9410 | 4.8822 | 4.8812 |
| (0.15, 0.032, 0.359) | 2.9564 | 2.9563 | 4.8569 | 4.8572 |
| (0.099, 0.059, −0.387) | 2.9881 | 2.9880 | 4.7505 | 4.7506 |
| (0.171, 0.155, −0.022) | 2.9298 | 2.9281 | 4.8895 | 4.8890 |
| (0.14, 0.158, 0.056) | 2.9414 | 2.9392 | 4.8588 | 4.8583 |
| (0.15, 0.199, −0.141) | 2.9273 | 2.9240 | 4.9281 | 4.9260 |
| (0.099, 0.226, 0.114) | 2.9279 | 2.9262 | 4.9828 | 4.9876 |
| (0.171, 0.155, 0.478) | 2.9285 | 2.9277 | 4.8908 | 4.8904 |
| (0.14, 0.158, −0.444) | 2.9414 | 2.9402 | 4.8598 | 4.8593 |
| (0.15, 0.199, 0.359) | 2.9210 | 2.9190 | 4.9290 | 4.9268 |
| (0.099, 0.226, −0.387) | 2.9299 | 2.9272 | 4.9839 | 4.9885 |

Over all the bands, weighted by how near each level is to its edge, the root mean square miss is 2.7 meV. The series doesn't overshoot the calculated edges.

#### Valleys and band edges

A valley is a minimum of a band's distance from the gap. Minima with a barrier of under 15 meV between them count as one valley, which is placed at a point of symmetry if it holds one, and its depth is that of its lowest point. These lie within 0.3 eV of their edge. Copies are those that symmetry makes, less any that are joined in that way, and more copies or bands hold more carriers at the same energy.

| Carriers | k | Depth (eV) | Copies | Bands |
| --- | --- | --- | --- | --- |
| holes | (0, 0, 0.5) | 0.000 | 1 | 1 |
| holes | (0, 0, 0.5) | 0.045 | 1 | 1 |
| holes | (0, 0, 0) | 0.091 | 1 | 1 |
| holes | (0, 0, 0.5) | 0.198 | 1 | 1 |
| electrons | (0, 0, 0) | 0.000 | 1 | 1 |

The highest valence band is 0.31 eV wide among the calculated points, and the lowest conduction band 0.73 eV.

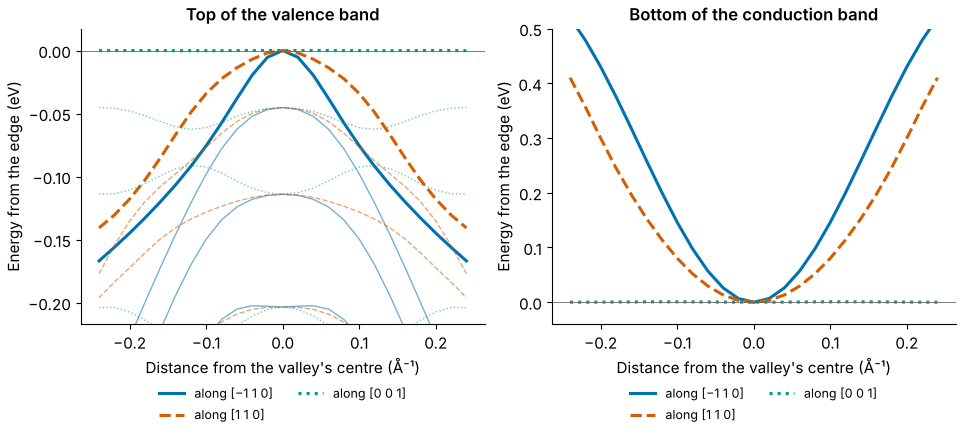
The interpolated bands of ordering F1-1432 of Na3LiGa2Cu3Ag3I12 (F1) near each edge, in r²SCAN, along the three principal axes of that side's conductivity. Thick lines are the band at the edge, and thin ones any of the next three that come into view. The two panels have their own scales.

The band at the holes' edge, in eV from that edge, through k = (0, 0, 0.5):

| Distance (Å⁻¹) | Along [−1 1 0] | Along [1 1 0] | Along [0 0 1] |
| --- | --- | --- | --- |
| −0.24 | −0.1669 | −0.1407 | −0.0001 |
| −0.22 | −0.1561 | −0.1305 | 0.0000 |
| −0.20 | −0.1448 | −0.1178 | 0.0000 |
| −0.18 | −0.1328 | −0.1027 | 0.0000 |
| −0.16 | −0.1201 | −0.0853 | 0.0000 |
| −0.14 | −0.1066 | −0.0667 | −0.0001 |
| −0.12 | −0.0918 | −0.0490 | −0.0001 |
| −0.10 | −0.0755 | −0.0341 | −0.0001 |
| −0.08 | −0.0575 | −0.0224 | −0.0001 |
| −0.06 | −0.0382 | −0.0137 | 0.0000 |
| −0.04 | −0.0196 | −0.0069 | 0.0000 |
| −0.02 | −0.0054 | −0.0019 | 0.0000 |
| 0.00 | 0.0000 | 0.0000 | 0.0000 |
| 0.02 | −0.0054 | −0.0019 | 0.0000 |
| 0.04 | −0.0196 | −0.0069 | 0.0000 |
| 0.06 | −0.0382 | −0.0137 | 0.0000 |
| 0.08 | −0.0575 | −0.0224 | −0.0001 |
| 0.10 | −0.0755 | −0.0341 | −0.0001 |
| 0.12 | −0.0918 | −0.0490 | −0.0001 |
| 0.14 | −0.1066 | −0.0667 | −0.0001 |
| 0.16 | −0.1201 | −0.0853 | 0.0000 |
| 0.18 | −0.1328 | −0.1027 | 0.0000 |
| 0.20 | −0.1448 | −0.1178 | 0.0000 |
| 0.22 | −0.1561 | −0.1305 | 0.0000 |
| 0.24 | −0.1669 | −0.1407 | −0.0001 |

Its rise is its mean move away from the gap at ±0.04 Å⁻¹, and a parabola has m/mₑ = 3.81 eV Å² × k² over that rise. These masses are the fitted series' at this one point, and the next section's average over all the warm carriers.

| Along | Rise (meV) | Mass (mₑ) |
| --- | --- | --- |
| [−1 1 0] | 19.60 | 0.31 |
| [1 1 0] | 6.90 | 0.88 |
| [0 0 1] | 0.00 | flat |

The band at the electrons' edge, in eV from that edge, through k = (0, 0, 0):

| Distance (Å⁻¹) | Along [−1 1 0] | Along [1 1 0] | Along [0 0 1] |
| --- | --- | --- | --- |
| −0.24 | 0.5198 | 0.4103 | 0.0000 |
| −0.22 | 0.4789 | 0.3570 | 0.0000 |
| −0.20 | 0.4303 | 0.2998 | 0.0002 |
| −0.18 | 0.3758 | 0.2455 | 0.0004 |
| −0.16 | 0.3177 | 0.1966 | 0.0005 |
| −0.14 | 0.2584 | 0.1529 | 0.0007 |
| −0.12 | 0.2004 | 0.1142 | 0.0007 |
| −0.10 | 0.1461 | 0.0804 | 0.0007 |
| −0.08 | 0.0977 | 0.0520 | 0.0006 |
| −0.06 | 0.0571 | 0.0296 | 0.0004 |
| −0.04 | 0.0262 | 0.0133 | 0.0002 |
| −0.02 | 0.0067 | 0.0034 | 0.0001 |
| 0.00 | 0.0000 | 0.0000 | 0.0000 |
| 0.02 | 0.0067 | 0.0034 | 0.0001 |
| 0.04 | 0.0262 | 0.0133 | 0.0002 |
| 0.06 | 0.0571 | 0.0296 | 0.0004 |
| 0.08 | 0.0977 | 0.0520 | 0.0006 |
| 0.10 | 0.1461 | 0.0804 | 0.0007 |
| 0.12 | 0.2004 | 0.1142 | 0.0007 |
| 0.14 | 0.2584 | 0.1529 | 0.0007 |
| 0.16 | 0.3177 | 0.1966 | 0.0005 |
| 0.18 | 0.3758 | 0.2455 | 0.0004 |
| 0.20 | 0.4303 | 0.2998 | 0.0002 |
| 0.22 | 0.4789 | 0.3570 | 0.0000 |
| 0.24 | 0.5198 | 0.4103 | 0.0000 |

Its rises and masses are found in the same way.

| Along | Rise (meV) | Mass (mₑ) |
| --- | --- | --- |
| [−1 1 0] | 26.20 | 0.23 |
| [1 1 0] | 13.30 | 0.46 |
| [0 0 1] | 0.20 | flat |

#### Effective masses

The mass that counts for conduction averages over every valley and band that the carriers occupy. With one time τ between collisions, σ = ne²τ/m, so the calculated σ/τ and n give the tensor 1/m without any knowledge of τ.

For holes at 300 K, BoltzTraP2 returned these densities and conductivities, with σ/τ in 10¹⁶ S/(m s):

| Fermi level into the band (eV) | Holes per cm³ | xx | xy | xz | yy | yz | zz |
| --- | --- | --- | --- | --- | --- | --- | --- |
| −0.210 | 1.20×10¹⁶ | 0.0285 | −0.0124 | −0.0003 | 0.0402 | −0.0002 | 0.0013 |
| −0.190 | 2.59×10¹⁶ | 0.0618 | −0.0268 | −0.0006 | 0.0872 | −0.0004 | 0.0027 |
| −0.170 | 5.62×10¹⁶ | 0.1338 | −0.0580 | −0.0012 | 0.1890 | −0.0010 | 0.0059 |
| −0.150 | 1.22×10¹⁷ | 0.2899 | −0.1257 | −0.0026 | 0.4094 | −0.0021 | 0.0128 |
| −0.130 | 2.63×10¹⁷ | 0.6274 | −0.2719 | −0.0057 | 0.8858 | −0.0045 | 0.0277 |
| −0.110 | 5.70×10¹⁷ | 1.3553 | −0.5866 | −0.0123 | 1.9127 | −0.0097 | 0.0600 |
| −0.090 | 1.23×10¹⁸ | 2.9158 | −1.2590 | −0.0266 | 4.1122 | −0.0209 | 0.1299 |
| −0.070 | 2.63×10¹⁸ | 6.2209 | −2.6719 | −0.0573 | 8.7599 | −0.0451 | 0.2804 |
| −0.050 | 5.58×10¹⁸ | 13.0494 | −5.5439 | −0.1228 | 18.3168 | −0.0965 | 0.6027 |
| −0.030 | 1.16×10¹⁹ | 26.5123 | −11.0214 | −0.2592 | 36.9796 | −0.2034 | 1.2827 |
| −0.010 | 2.30×10¹⁹ | 51.0733 | −20.4049 | −0.5305 | 70.4233 | −0.4144 | 2.6787 |
| +0.010 | 4.35×10¹⁹ | 91.4104 | −34.3063 | −1.0172 | 123.7900 | −0.7873 | 5.3974 |
| +0.030 | 7.72×10¹⁹ | 150.8070 | −52.3759 | −1.7192 | 199.6280 | −1.3050 | 10.2342 |

Between those rows, the 1.0×10¹⁷ holes per cm³ of a net doping of 10¹⁷ have this σ/τ, in the same unit:

```
    0.2383    -0.1033    -0.0022
   -0.1033     0.3365    -0.0017
   -0.0022    -0.0017     0.0105
```

Dividing by ne²/mₑ = 0.2818, also in that unit, gives 1/m in 1/mₑ:

```
    0.846    -0.367    -0.008
   -0.367     1.194    -0.006
   -0.008    -0.006     0.037
```

Its principal masses are 0.70 along [−1 1 0], 1.6 along [1 1 0] and 27 along [0 0 1]. The conductivity mass of grains side by side is their harmonic mean, 1.44 mₑ. The Fermi level lies 0.155 eV from the edge, inside the gap, where one parabolic band of free electrons would hold 6.22×10¹⁶ per cm³. The density-of-states mass is therefore (1.00×10¹⁷/6.22×10¹⁶)^(2/3) = 1.37 mₑ.

With four different tenths of the k-points left out of the fit, though never the two at the edges, the conductivity mass is 1.449, 1.485, 1.450 and 1.462. Its largest change, 0.041 mₑ, is taken as the error from the sampling.

For electrons at 300 K, BoltzTraP2 returned these densities and conductivities, with σ/τ in 10¹⁶ S/(m s):

| Fermi level into the band (eV) | Electrons per cm³ | xx | xy | xz | yy | yz | zz |
| --- | --- | --- | --- | --- | --- | --- | --- |
| −0.184 | 1.06×10¹⁶ | 0.0815 | −0.0274 | 0.0001 | 0.1017 | 0.0000 | 0.0000 |
| −0.164 | 2.30×10¹⁶ | 0.1766 | −0.0593 | 0.0002 | 0.2204 | 0.0001 | 0.0000 |
| −0.144 | 4.99×10¹⁶ | 0.3823 | −0.1283 | 0.0005 | 0.4772 | 0.0002 | 0.0001 |
| −0.124 | 1.08×10¹⁷ | 0.8270 | −0.2776 | 0.0010 | 1.0321 | 0.0003 | 0.0002 |
| −0.104 | 2.33×10¹⁷ | 1.7840 | −0.5987 | 0.0021 | 2.2266 | 0.0007 | 0.0003 |
| −0.084 | 5.00×10¹⁷ | 3.8279 | −1.2843 | 0.0045 | 4.7773 | 0.0016 | 0.0007 |
| −0.064 | 1.06×10¹⁸ | 8.1211 | −2.7228 | 0.0096 | 10.1335 | 0.0033 | 0.0015 |
| −0.044 | 2.20×10¹⁸ | 16.8427 | −5.6393 | 0.0199 | 21.0100 | 0.0069 | 0.0030 |
| −0.024 | 4.39×10¹⁸ | 33.4933 | −11.1843 | 0.0394 | 41.7548 | 0.0140 | 0.0057 |
| −0.004 | 8.20×10¹⁸ | 62.2095 | −20.6733 | 0.0728 | 77.4674 | 0.0266 | 0.0100 |
| +0.016 | 1.40×10¹⁹ | 105.4090 | −34.7587 | 0.1226 | 131.0200 | 0.0463 | 0.0156 |
| +0.036 | 2.17×10¹⁹ | 161.6760 | −52.7392 | 0.1869 | 200.4200 | 0.0730 | 0.0216 |
| +0.056 | 3.09×10¹⁹ | 226.7880 | −73.0023 | 0.2610 | 280.1910 | 0.1051 | 0.0272 |
| +0.076 | 4.11×10¹⁹ | 296.4770 | −94.0065 | 0.3405 | 364.9170 | 0.1404 | 0.0319 |
| +0.096 | 5.20×10¹⁹ | 367.8950 | −114.7480 | 0.4222 | 451.0360 | 0.1776 | 0.0357 |
| +0.116 | 6.33×10¹⁹ | 439.5790 | −134.6900 | 0.5048 | 536.6760 | 0.2157 | 0.0387 |

Between those rows, the 1.0×10¹⁷ electrons per cm³ of a net doping of 10¹⁷ have this σ/τ, in the same unit:

```
    0.7664    -0.2572     0.0009
   -0.2572     0.9566     0.0003
    0.0009     0.0003     0.0001
```

Dividing by ne²/mₑ = 0.2818, also in that unit, gives 1/m in 1/mₑ:

```
    2.720    -0.913     0.003
   -0.913     3.395     0.001
    0.003     0.001     0.001
```

Its principal masses are 0.25 along [−1 1 0], 0.48 along [1 1 0] and over 30 along [0 0 1]. The conductivity mass of grains side by side is their harmonic mean, 0.491 mₑ. The Fermi level lies 0.126 eV from the edge, inside the gap, where one parabolic band of free electrons would hold 1.91×10¹⁷ per cm³. The density-of-states mass is therefore (1.00×10¹⁷/1.91×10¹⁷)^(2/3) = 0.650 mₑ.

With four different tenths of the k-points left out of the fit, though never the two at the edges, the conductivity mass is 0.4915, 0.4926, 0.4916 and 0.4912. Its largest change, 0.0019 mₑ, is taken as the error from the sampling. BoltzTraP2's four fits and sums, for both carriers, took 13 s on 4 CPUs (AMD EPYC).

Hotter carriers reach further from the edge, where a band is no longer a parabola and other valleys begin:

| Carriers | T (K) | Lightest | Middle | Heaviest | Conductivity mass | Density-of-states mass |
| --- | --- | --- | --- | --- | --- | --- |
| holes | 300 | 0.701 | 1.63 | 26.9 | 1.44 | 1.37 |
| holes | 600 | 1.21 | 2.46 | 26.6 | 2.36 | 1.71 |
| holes | 900 | 1.67 | 3.32 | over 30 | 3.22 | 1.95 |
| electrons | 300 | 0.248 | 0.480 | over 30 | 0.491 | 0.650 |
| electrons | 600 | 0.270 | 0.503 | over 30 | 0.527 | 0.533 |
| electrons | 900 | 0.301 | 0.534 | over 30 | 0.577 | 0.488 |

#### The undoped crystal

A band holds carriers as N = 2(m kT/2πħ²)^(3/2) levels at its edge would, with m the density-of-states mass above. Heat then excites nᵢ = √(N_c N_v) exp(−E_g/2kT) of each kind. The gap is 1.674 + 1.100 = 2.774 eV, with the correction from the dielectric-dependent hybrid of r²SCAN, and is kept at its value for atoms at rest. Hybrids differ in how much exact exchange they mix in, and so in the gap. In the calculation of this polymorph's optics, HSE06 widens it by 2.241 − 1.650 = 0.591 eV. That would multiply nᵢ at 300 K by exp((1.100 − 0.591) eV/2kT), which is about 19000, and shows how uncertain nᵢ is.

| T (K) | N_c (per cm³) | N_v (per cm³) | E_g/2kT | nᵢ (per cm³) | Fermi level above the valence top (eV) |
| --- | --- | --- | --- | --- | --- |
| 300 | 1.32×10¹⁹ | 4.03×10¹⁹ | 53.65 | 1.15×10⁻⁴ | 1.402 |
| 600 | 2.76×10¹⁹ | 1.59×10²⁰ | 26.83 | 1.48×10⁸ | 1.432 |
| 900 | 4.44×10¹⁹ | 3.54×10²⁰ | 17.88 | 2.14×10¹² | 1.468 |

#### The Hall effect

With one kind of carrier alone, a Hall measurement gives n/r in place of the carriers' density n. With one time between collisions, the factor r is 1 for a single parabolic band, and departs from it where bands are warped or where light and heavy carriers conduct together. The sums were taken on a mesh of 75×75×21. For each carrier, S is the sum of v²(−∂f/∂E) along an axis, in 1/mₑ, and A is that of the slopes times the band's curvature in the plane of two axes, in 1/mₑ². For a field along axis 3, r₃ = A₁₂/(S₁S₂), and likewise for the others. None is given where the carriers would have to move along an axis with a mass over 3, since they would hop. A time that changes with energy would raise r. The fit and these sums took 6 s on 16 CPUs (AMD EPYC).

For holes, axes 1, 2 and 3 lie along [−1 1 0], [1 1 0] and [0 0 1].

| T (K) | Per cm³ | S₁ | S₂ | S₃ | A₂₃ | A₁₃ | A₁₂ | r₃ |
| --- | --- | --- | --- | --- | --- | --- | --- | --- |
| 300 | 10¹⁷ | 1.426 | 0.6140 | 0.03714 | 0.01269 | 0.04025 | 0.8506 | 0.97 |
| 300 | 10¹⁹ | 1.359 | 0.6022 | 0.03894 | 0.01319 | 0.04223 | 0.7858 | 0.96 |
| 300 | 10²⁰ | 1.014 | 0.5230 | 0.04805 | 0.01511 | 0.05172 | 0.4899 | 0.92 |
| 600 | 10¹⁷ | 0.8290 | 0.4060 | 0.03772 | 0.01250 | 0.03787 | 0.3713 | 1.10 |
| 600 | 10¹⁹ | 0.8198 | 0.4028 | 0.03772 | 0.01250 | 0.03783 | 0.3640 | 1.10 |
| 600 | 10²⁰ | 0.7536 | 0.3770 | 0.03730 | 0.01235 | 0.03696 | 0.3128 | 1.10 |
| 900 | 10¹⁷ | 0.6005 | 0.3012 | 0.03076 | 0.01016 | 0.02826 | 0.2273 | 1.26 |
| 900 | 10¹⁹ | 0.5975 | 0.2999 | 0.03069 | 0.01014 | 0.02817 | 0.2252 | 1.26 |
| 900 | 10²⁰ | 0.5726 | 0.2887 | 0.03004 | 0.009931 | 0.02725 | 0.2086 | 1.26 |

For electrons, axes 1, 2 and 3 lie along [−1 1 0], [1 1 0] and [0 0 1].

| T (K) | Per cm³ | S₁ | S₂ | S₃ | A₂₃ | A₁₃ | A₁₂ | r₃ |
| --- | --- | --- | --- | --- | --- | --- | --- | --- |
| 300 | 10¹⁷ | 4.030 | 2.084 | 4.963×10⁻⁴ | 8.980×10⁻⁴ | 0.001418 | 8.417 | 1.00 |
| 300 | 10¹⁹ | 3.961 | 2.064 | 4.146×10⁻⁴ | 7.304×10⁻⁴ | 0.001137 | 8.194 | 1.00 |
| 300 | 10²⁰ | 3.268 | 1.859 | 1.547×10⁻⁴ | 2.751×10⁻⁴ | 3.205×10⁻⁴ | 6.078 | 1.00 |
| 600 | 10¹⁷ | 3.705 | 1.990 | 3.213×10⁻⁴ | 5.534×10⁻⁴ | 8.360×10⁻⁴ | 7.425 | 1.01 |
| 600 | 10¹⁹ | 3.648 | 1.974 | 2.936×10⁻⁴ | 4.993×10⁻⁴ | 7.442×10⁻⁴ | 7.253 | 1.01 |
| 600 | 10²⁰ | 3.067 | 1.820 | 1.735×10⁻⁴ | 2.574×10⁻⁴ | 1.654×10⁻⁴ | 5.640 | 1.01 |
| 900 | 10¹⁷ | 3.326 | 1.873 | 3.086×10⁻⁴ | 4.002×10⁻⁴ | 5.280×10⁻⁴ | 6.405 | 1.03 |
| 900 | 10¹⁹ | 3.270 | 1.856 | 3.020×10⁻⁴ | 3.734×10⁻⁴ | 4.757×10⁻⁴ | 6.252 | 1.03 |
| 900 | 10²⁰ | 2.726 | 1.687 | 3.407×10⁻⁴ | 2.213×10⁻⁴ | 1.201×10⁻⁴ | 4.840 | 1.05 |

### Ordering F1-1

#### The bands

The cell, in Å, is the one relaxed in r²SCAN+rVV10, with 48 atoms. Tensors below are in its Cartesian frame, directions in square brackets are the nearest short multiples of its vectors, within 8°, and k-points are fractions of its reciprocal vectors.

```
    6.3225    -4.3900     0.0073
    6.3225     4.3900     0.0073
   -1.0465     0.0000    26.7595
```

The density was found in r²SCAN without spin–orbit coupling, in VASP, with plane waves to 500 eV on a 4×4×2 mesh. rVV10, which serves the forces, is left out.

VASP printed these iterations, with the energy, its change and the residuals:

```
       N       E                     dE             d eps       ncg     rms          rms(c)
DAV:   1    -0.876899784386E+03   -0.87690E+03   -0.18047E+01 11910   0.217E+01    0.967E+00
DAV:   2    -0.876189605644E+03    0.71018E+00   -0.71889E+00  9885   0.257E+01    0.717E+00
DAV:   3    -0.876243307909E+03   -0.53702E-01   -0.22033E+00 12450   0.779E+00    0.472E+00
DAV:   4    -0.876251574351E+03   -0.82664E-02   -0.27245E-01 13350   0.213E+00    0.381E+00
DAV:   5    -0.876261959066E+03   -0.10385E-01   -0.88522E-02 13410   0.184E+00    0.310E+00
DAV:   6    -0.876261040905E+03    0.91816E-03   -0.89821E-02 12840   0.205E+00    0.208E+00
DAV:   7    -0.876260367124E+03    0.67378E-03   -0.74477E-02 13335   0.119E+00    0.122E+00
DAV:   8    -0.876261465265E+03   -0.10981E-02   -0.18975E-02 11550   0.504E-01    0.838E-01
DAV:   9    -0.876261604963E+03   -0.13970E-03   -0.61467E-03 11115   0.558E-01    0.342E-01
DAV:  10    -0.876262366768E+03   -0.76181E-03   -0.27902E-03 11610   0.250E-01    0.771E-01
DAV:  11    -0.876261934092E+03    0.43268E-03   -0.63018E-04  8520   0.101E-01    0.293E-01
DAV:  12    -0.876262448097E+03   -0.51401E-03   -0.29168E-04  7305   0.968E-02    0.899E-01
DAV:  13    -0.876262767362E+03   -0.31926E-03   -0.15827E-04  6450   0.584E-02    0.130E+00
DAV:  14    -0.876262535043E+03    0.23232E-03   -0.60188E-05  4965   0.662E-02    0.102E+00
DAV:  15    -0.876262001230E+03    0.53381E-03   -0.20071E-04  5430   0.112E-01    0.368E-01
DAV:  16    -0.876261906228E+03    0.95003E-04   -0.13029E-04  4515   0.374E-02    0.177E-01
DAV:  17    -0.876261908704E+03   -0.24764E-05   -0.49353E-05  4410   0.364E-02
   1 F= -.87626191E+03 E0= -.87626191E+03  d E =-.718815E-72
```

Transport needs the bands' slopes within a few kT of each edge, which a uniform mesh smooths over where a valley is narrow. So the levels were found on a 6×6×2 mesh, and its spacing was then halved, up to three times, wherever a band bends sharply near an edge. That gave 57 distinct k-points, 26 of them on the uniform mesh. 19 valence and 8 conduction bands come within 1.2 eV of the edges, and BoltzTraP2 fitted each by a Fourier series that reaches 99 Å in real space. The density, the levels and the fit took 6113 s on 60 CPUs (AMD EPYC).

These are the levels in eV that VASP returned at those k-points, beginning with the nearest to either edge. V1 is the highest valence level and C1 the lowest conduction level.

| k | V3 | V2 | V1 | C1 | C2 | C3 |
| --- | --- | --- | --- | --- | --- | --- |
| (0, 0, 0) | 3.0413 | 3.1322 | 3.2513 | 4.9674 | 5.0474 | 5.0778 |
| (0, 0, 0.5) | 3.0397 | 3.1343 | 3.2513 | 4.9711 | 5.0518 | 5.0534 |
| (0, 0, 0.25) | 3.0405 | 3.1333 | 3.2513 | 4.9692 | 5.0504 | 5.0641 |
| (0, 0.083, 0) | 3.0368 | 3.1079 | 3.2045 | 4.9905 | 5.0638 | 5.1423 |
| (0, 0.083, −0.25) | 3.0379 | 3.1092 | 3.2045 | 4.9921 | 5.0662 | 5.1264 |
| (0, 0.083, 0.25) | 3.0341 | 3.1082 | 3.2046 | 4.9925 | 5.0667 | 5.1321 |
| (0, 0.083, 0.5) | 3.0353 | 3.1095 | 3.2046 | 4.9940 | 5.0691 | 5.1175 |
| (0.083, 0.083, 0.5) | 3.0371 | 3.1035 | 3.2221 | 5.0262 | 5.0860 | 5.1024 |
| (0.083, 0.083, −0.25) | 3.0404 | 3.1037 | 3.2221 | 5.0243 | 5.0831 | 5.1067 |
| (0.083, 0.083, 0) | 3.0377 | 3.1026 | 3.2220 | 5.0231 | 5.0809 | 5.1233 |
| (0.083, 0.083, 0.25) | 3.0341 | 3.1025 | 3.2220 | 5.0250 | 5.0838 | 5.1183 |
| (0.5, 0.5, 0.5) | 2.6769 | 2.6882 | 2.7346 | 5.0269 | 5.3113 | 5.3975 |
| (0.5, 0.5, 0.25) | 2.6769 | 2.6882 | 2.7350 | 5.0270 | 5.3108 | 5.3973 |
| (0.5, 0.5, 0) | 2.6769 | 2.6882 | 2.7354 | 5.0271 | 5.3103 | 5.3972 |
| (0, 0.167, 0) | 2.9892 | 3.0301 | 3.1309 | 5.0302 | 5.1197 | 5.2815 |
| (0, 0.167, 0.5) | 2.9889 | 3.0298 | 3.1316 | 5.0337 | 5.1231 | 5.2607 |
| (0.083, −0.417, 0.25) | 2.8120 | 2.8316 | 2.8822 | 5.0405 | 5.2042 | 5.4407 |
| (0.083, −0.417, 0) | 2.8121 | 2.8316 | 2.8831 | 5.0406 | 5.2029 | 5.4407 |
| (0.083, −0.417, 0.5) | 2.8117 | 2.8319 | 2.8819 | 5.0416 | 5.2034 | 5.4413 |
| (0.083, −0.417, −0.25) | 2.8118 | 2.8320 | 2.8828 | 5.0417 | 5.2022 | 5.4413 |
| (0, 0.333, 0) | 2.7369 | 2.9466 | 3.0053 | 5.0535 | 5.2430 | 5.3320 |
| (0, 0.333, 0.5) | 2.7357 | 2.9463 | 3.0058 | 5.0556 | 5.2417 | 5.3332 |
| (0.417, 0.5, 0.5) | 2.6827 | 2.6961 | 2.7683 | 5.0631 | 5.3123 | 5.3642 |
| (0.417, 0.5, 0.25) | 2.6828 | 2.6961 | 2.7686 | 5.0632 | 5.3118 | 5.3641 |
| (0.417, 0.5, −0.25) | 2.6828 | 2.6960 | 2.7687 | 5.0632 | 5.3119 | 5.3642 |
| (0.417, 0.5, 0) | 2.6829 | 2.6960 | 2.7690 | 5.0633 | 5.3113 | 5.3641 |
| (0.167, 0.5, 0) | 2.7557 | 2.8432 | 2.9318 | 5.0636 | 5.2195 | 5.5107 |
| (0.167, 0.5, 0.5) | 2.7530 | 2.8435 | 2.9316 | 5.0638 | 5.2206 | 5.5113 |
| (0.083, 0.5, 0.25) | 2.7766 | 2.8526 | 2.9216 | 5.0646 | 5.1588 | 5.5505 |
| (0.083, 0.5, 0) | 2.7778 | 2.8529 | 2.9215 | 5.0649 | 5.1574 | 5.5504 |
| (0.083, 0.5, 0.5) | 2.7758 | 2.8529 | 2.9218 | 5.0654 | 5.1585 | 5.5509 |
| (0.083, 0.5, −0.25) | 2.7771 | 2.8532 | 2.9217 | 5.0657 | 5.1571 | 5.5508 |
| (0, 0.417, −0.25) | 2.7691 | 2.8920 | 2.9339 | 5.0659 | 5.1597 | 5.4499 |
| (0, 0.417, 0) | 2.7690 | 2.8921 | 2.9338 | 5.0661 | 5.1585 | 5.4497 |
| (0.167, −0.333, 0) | 2.7576 | 2.7638 | 2.9056 | 5.0664 | 5.2895 | 5.3123 |
| (0.167, −0.333, 0.5) | 2.7578 | 2.7636 | 2.9031 | 5.0675 | 5.2900 | 5.3129 |
| (0, 0.417, 0.5) | 2.7691 | 2.8917 | 2.9342 | 5.0675 | 5.1587 | 5.4506 |
| (0, 0.417, 0.25) | 2.7690 | 2.8918 | 2.9341 | 5.0676 | 5.1575 | 5.4504 |
| (0.167, 0.167, 0) | 3.0009 | 3.0425 | 3.1399 | 5.1267 | 5.1618 | 5.1803 |
| (0.167, 0.167, 0.5) | 3.0025 | 3.0408 | 3.1399 | 5.1287 | 5.1650 | 5.1747 |
| (0, 0.5, 0) | 2.8070 | 2.8659 | 2.8765 | 5.0845 | 5.1145 | 5.5669 |
| (0, 0.5, 0.25) | 2.8067 | 2.8661 | 2.8764 | 5.0849 | 5.1150 | 5.5670 |
| (0, 0.5, 0.5) | 2.8065 | 2.8663 | 2.8764 | 5.0854 | 5.1153 | 5.5672 |
| (0.167, −0.167, 0) | 2.7868 | 2.9215 | 2.9895 | 5.0895 | 5.1371 | 5.3907 |
| (0.167, −0.167, 0.5) | 2.7866 | 2.9217 | 2.9880 | 5.0924 | 5.1386 | 5.3832 |
| (0.333, 0.5, 0.5) | 2.6910 | 2.7464 | 2.8375 | 5.1065 | 5.3051 | 5.3635 |
| (0.333, 0.5, 0) | 2.6921 | 2.7462 | 2.8382 | 5.1066 | 5.3040 | 5.3633 |
| (0.417, 0.417, 0.5) | 2.7156 | 2.7530 | 2.7909 | 5.1206 | 5.2944 | 5.3957 |
| (0.417, 0.417, −0.25) | 2.7155 | 2.7530 | 2.7912 | 5.1206 | 5.2940 | 5.3951 |
| (0.417, 0.417, 0) | 2.7155 | 2.7530 | 2.7913 | 5.1207 | 5.2934 | 5.3942 |
| (0.417, 0.417, 0.25) | 2.7156 | 2.7530 | 2.7910 | 5.1207 | 5.2938 | 5.3948 |
| (0.333, −0.333, 0.5) | 2.6663 | 2.7151 | 2.8264 | 5.1532 | 5.2024 | 5.3341 |
| (0.333, −0.333, 0) | 2.6663 | 2.7164 | 2.8291 | 5.1533 | 5.2017 | 5.3328 |
| (0.167, 0.333, 0) | 2.7974 | 2.9606 | 3.0490 | 5.1602 | 5.2286 | 5.3272 |
| (0.167, 0.333, 0.5) | 2.7965 | 2.9607 | 3.0489 | 5.1619 | 5.2279 | 5.3288 |
| (0.333, 0.333, 0) | 2.8021 | 2.8816 | 2.8963 | 5.2327 | 5.2603 | 5.3373 |
| (0.333, 0.333, 0.5) | 2.8023 | 2.8816 | 2.8960 | 5.2327 | 5.2612 | 5.3388 |

BoltzTraP2 returned 3.2513 eV for the valence band's top and 4.9674 eV for the conduction band's bottom. Their difference is a gap of 1.716 eV, against 1.702 eV in the run that relaxed the cell, which had rVV10 and other settings. A semilocal gap is too narrow, and a hybrid functional widens it by mixing in exact exchange. In separate runs in our DFT code, the dielectric-dependent hybrid of r²SCAN made this state's gap 1.234 eV wider than r²SCAN did, so for transport the two sides were moved that much further apart. That matters only for carriers that heat excites across it, and leaves the masses as they are.

A series can swing between its points, so 28 further k-points beside the edges were calculated and kept out of the fit:

| k | V1 calculated | V1 fitted | C1 calculated | C1 fitted |
| --- | --- | --- | --- | --- |
| (0.012, −0.005, 0.021) | 3.2494 | 3.2492 | 4.9679 | 4.9680 |
| (0.009, 0.026, −0.056) | 3.2480 | 3.2476 | 4.9706 | 4.9709 |
| (−0.032, 0.016, 0.141) | 3.2360 | 3.2351 | 4.9718 | 4.9722 |
| (−0.059, 0.068, −0.113) | 3.1543 | 3.1682 | 4.9899 | 4.9930 |
| (0.012, −0.005, −0.479) | 3.2494 | 3.2492 | 4.9715 | 4.9716 |
| (0.009, 0.026, 0.444) | 3.2480 | 3.2476 | 4.9741 | 4.9744 |
| (−0.032, 0.016, −0.359) | 3.2360 | 3.2351 | 4.9742 | 4.9746 |
| (−0.059, 0.068, 0.387) | 3.1543 | 3.1683 | 4.9926 | 4.9957 |
| (0.012, 0.162, 0.021) | 3.1450 | 3.1437 | 5.0308 | 5.0296 |
| (0.009, 0.193, −0.056) | 3.1199 | 3.1159 | 5.0393 | 5.0412 |
| (−0.032, 0.183, 0.141) | 3.0854 | 3.0902 | 5.0353 | 5.0401 |
| (−0.059, 0.235, −0.113) | 3.0128 | 3.0274 | 5.0465 | 5.0570 |
| (0.178, 0.162, 0.021) | 3.1355 | 3.1356 | 5.1294 | 5.1313 |
| (0.175, 0.193, −0.056) | 3.1175 | 3.1193 | 5.1440 | 5.1513 |
| (0.135, 0.183, 0.141) | 3.1481 | 3.1461 | 5.1103 | 5.1130 |
| (0.108, 0.235, −0.113) | 3.1260 | 3.1198 | 5.0983 | 5.1092 |
| (0.178, 0.162, −0.479) | 3.1355 | 3.1356 | 5.1313 | 5.1332 |
| (0.175, 0.193, 0.444) | 3.1175 | 3.1193 | 5.1458 | 5.1532 |
| (0.135, 0.183, −0.359) | 3.1481 | 3.1461 | 5.1114 | 5.1138 |
| (0.108, 0.235, 0.387) | 3.1261 | 3.1201 | 5.1010 | 5.1113 |
| (−0.488, 0.495, 0.021) | 2.7363 | 2.7363 | 5.0279 | 5.0280 |
| (−0.491, −0.474, −0.056) | 2.7392 | 2.7393 | 5.0324 | 5.0331 |
| (0.468, −0.484, 0.141) | 2.7419 | 2.7424 | 5.0329 | 5.0335 |
| (0.441, −0.432, −0.113) | 2.7614 | 2.7721 | 5.0589 | 5.0605 |
| (−0.488, 0.495, −0.479) | 2.7356 | 2.7355 | 5.0277 | 5.0278 |
| (−0.491, −0.474, 0.444) | 2.7386 | 2.7386 | 5.0321 | 5.0329 |
| (0.468, −0.484, −0.359) | 2.7414 | 2.7420 | 5.0327 | 5.0333 |
| (0.441, −0.432, 0.387) | 2.7607 | 2.7714 | 5.0587 | 5.0603 |

Over all the bands, weighted by how near each level is to its edge, the root mean square miss is 4.5 meV. The series doesn't overshoot the calculated edges.

#### Valleys and band edges

A valley is a minimum of a band's distance from the gap. Minima with a barrier of under 15 meV between them count as one valley, which is placed at a point of symmetry if it holds one, and its depth is that of its lowest point. These lie within 0.3 eV of their edge. Copies are those that symmetry makes, less any that are joined in that way, and more copies or bands hold more carriers at the same energy.

| Carriers | k | Depth (eV) | Copies | Bands |
| --- | --- | --- | --- | --- |
| holes | (0, 0, 0) | 0.000 | 1 | 1 |
| holes | (0, 0, 0.5) | 0.117 | 1 | 1 |
| holes | (0, 0, 0) | 0.210 | 1 | 1 |
| electrons | (0, 0, 0) | 0.000 | 1 | 1 |
| electrons | (0.5, 0.5, 0.5) | 0.059 | 1 | 1 |
| electrons | (0.1, −0.383, 0.125) | 0.069 | 4 | 1 |
| electrons | (0, 0, 0) | 0.080 | 1 | 1 |
| electrons | (0, 0, 0.5) | 0.086 | 1 | 1 |
| electrons | (0, 0.5, 0) | 0.147 | 2 | 1 |
| electrons | (0.333, −0.333, 0) | 0.234 | 2 | 1 |

The highest valence band is 0.52 eV wide among the calculated points, and the lowest conduction band 0.27 eV.

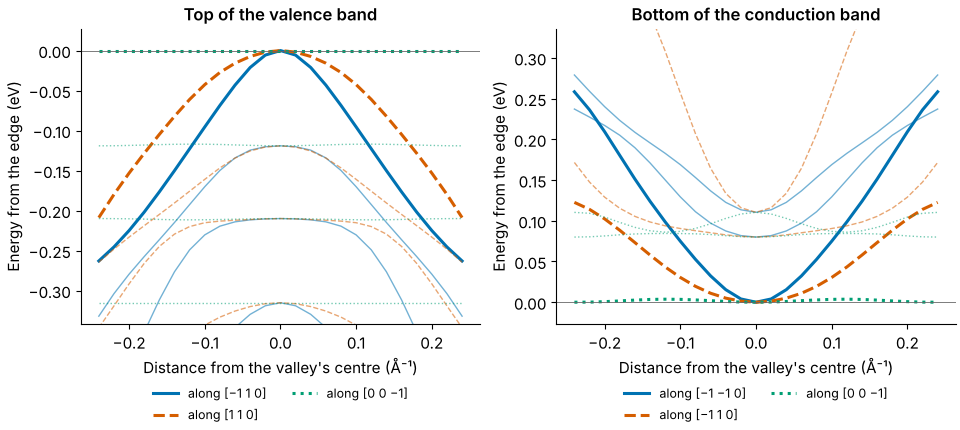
The interpolated bands of ordering F1-1 of Na3LiGa2Cu3Ag3I12 (F1) near each edge, in r²SCAN, along the three principal axes of that side's conductivity. Thick lines are the band at the edge, and thin ones any of the next three that come into view. The two panels have their own scales.

The band at the holes' edge, in eV from that edge, through k = (0, 0, 0):

| Distance (Å⁻¹) | Along [−1 1 0] | Along [1 1 0] | Along [0 0 −1] |
| --- | --- | --- | --- |
| −0.24 | −0.2630 | −0.2088 | 0.0000 |
| −0.22 | −0.2455 | −0.1799 | 0.0000 |
| −0.20 | −0.2250 | −0.1532 | 0.0000 |
| −0.18 | −0.2019 | −0.1284 | 0.0000 |
| −0.16 | −0.1766 | −0.1048 | 0.0000 |
| −0.14 | −0.1501 | −0.0822 | 0.0000 |
| −0.12 | −0.1228 | −0.0611 | 0.0000 |
| −0.10 | −0.0955 | −0.0426 | 0.0000 |
| −0.08 | −0.0686 | −0.0274 | 0.0000 |
| −0.06 | −0.0432 | −0.0158 | 0.0000 |
| −0.04 | −0.0212 | −0.0074 | 0.0000 |
| −0.02 | −0.0057 | −0.0020 | 0.0000 |
| 0.00 | 0.0000 | 0.0000 | 0.0000 |
| 0.02 | −0.0057 | −0.0020 | 0.0000 |
| 0.04 | −0.0212 | −0.0074 | 0.0000 |
| 0.06 | −0.0432 | −0.0158 | 0.0000 |
| 0.08 | −0.0686 | −0.0274 | 0.0000 |
| 0.10 | −0.0955 | −0.0426 | 0.0000 |
| 0.12 | −0.1228 | −0.0611 | 0.0000 |
| 0.14 | −0.1501 | −0.0822 | 0.0000 |
| 0.16 | −0.1766 | −0.1048 | 0.0000 |
| 0.18 | −0.2019 | −0.1284 | 0.0000 |
| 0.20 | −0.2250 | −0.1532 | 0.0000 |
| 0.22 | −0.2455 | −0.1799 | 0.0000 |
| 0.24 | −0.2630 | −0.2088 | 0.0000 |

Its rise is its mean move away from the gap at ±0.04 Å⁻¹, and a parabola has m/mₑ = 3.81 eV Å² × k² over that rise. These masses are the fitted series' at this one point, and the next section's average over all the warm carriers.

| Along | Rise (meV) | Mass (mₑ) |
| --- | --- | --- |
| [−1 1 0] | 21.20 | 0.29 |
| [1 1 0] | 7.40 | 0.82 |
| [0 0 −1] | 0.00 | flat |

The band at the electrons' edge, in eV from that edge, through k = (0, 0, 0):

| Distance (Å⁻¹) | Along [−1 −1 0] | Along [−1 1 0] | Along [0 0 −1] |
| --- | --- | --- | --- |
| −0.24 | 0.2584 | 0.1226 | 0.0000 |
| −0.22 | 0.2362 | 0.1140 | 0.0001 |
| −0.20 | 0.2093 | 0.1023 | 0.0007 |
| −0.18 | 0.1802 | 0.0883 | 0.0016 |
| −0.16 | 0.1512 | 0.0732 | 0.0026 |
| −0.14 | 0.1239 | 0.0579 | 0.0034 |
| −0.12 | 0.0986 | 0.0433 | 0.0037 |
| −0.10 | 0.0749 | 0.0304 | 0.0035 |
| −0.08 | 0.0526 | 0.0195 | 0.0028 |
| −0.06 | 0.0323 | 0.0110 | 0.0019 |
| −0.04 | 0.0154 | 0.0050 | 0.0009 |
| −0.02 | 0.0040 | 0.0013 | 0.0002 |
| 0.00 | 0.0000 | 0.0000 | 0.0000 |
| 0.02 | 0.0040 | 0.0013 | 0.0002 |
| 0.04 | 0.0154 | 0.0050 | 0.0009 |
| 0.06 | 0.0323 | 0.0110 | 0.0019 |
| 0.08 | 0.0526 | 0.0195 | 0.0028 |
| 0.10 | 0.0749 | 0.0304 | 0.0035 |
| 0.12 | 0.0986 | 0.0433 | 0.0037 |
| 0.14 | 0.1239 | 0.0579 | 0.0034 |
| 0.16 | 0.1512 | 0.0732 | 0.0026 |
| 0.18 | 0.1802 | 0.0883 | 0.0016 |
| 0.20 | 0.2093 | 0.1023 | 0.0007 |
| 0.22 | 0.2362 | 0.1140 | 0.0001 |
| 0.24 | 0.2584 | 0.1226 | 0.0000 |

Its rises and masses are found in the same way. A rise that is smaller than the fit's miss gives only a rough mass.

| Along | Rise (meV) | Mass (mₑ) |
| --- | --- | --- |
| [−1 −1 0] | 15.40 | 0.40 |
| [−1 1 0] | 5.00 | 1.2 |
| [0 0 −1] | 0.90 | 6.8 |

#### Effective masses

The mass that counts for conduction averages over every valley and band that the carriers occupy. With one time τ between collisions, σ = ne²τ/m, so the calculated σ/τ and n give the tensor 1/m without any knowledge of τ.

For holes at 300 K, BoltzTraP2 returned these densities and conductivities, with σ/τ in 10¹⁶ S/(m s):

| Fermi level into the band (eV) | Holes per cm³ | xx | xy | xz | yy | yz | zz |
| --- | --- | --- | --- | --- | --- | --- | --- |
| −0.200 | 1.05×10¹⁶ | 0.0275 | 0.0000 | 0.0000 | 0.0674 | 0.0000 | 0.0000 |
| −0.180 | 2.27×10¹⁶ | 0.0597 | 0.0000 | 0.0001 | 0.1460 | 0.0000 | 0.0000 |
| −0.160 | 4.92×10¹⁶ | 0.1293 | 0.0000 | 0.0001 | 0.3164 | 0.0000 | 0.0000 |
| −0.140 | 1.07×10¹⁷ | 0.2800 | 0.0000 | 0.0003 | 0.6848 | 0.0000 | 0.0000 |
| −0.120 | 2.31×10¹⁷ | 0.6055 | 0.0000 | 0.0007 | 1.4802 | 0.0000 | 0.0000 |
| −0.100 | 4.97×10¹⁷ | 1.3054 | 0.0000 | 0.0015 | 3.1884 | 0.0000 | 0.0001 |
| −0.080 | 1.07×10¹⁸ | 2.7973 | 0.0000 | 0.0032 | 6.8195 | 0.0000 | 0.0002 |
| −0.060 | 2.26×10¹⁸ | 5.9187 | 0.0000 | 0.0068 | 14.3720 | 0.0000 | 0.0004 |
| −0.040 | 4.69×10¹⁸ | 12.2136 | 0.0000 | 0.0139 | 29.4178 | 0.0000 | 0.0008 |
| −0.020 | 9.34×10¹⁸ | 24.0918 | 0.0000 | 0.0274 | 57.1188 | 0.0000 | 0.0017 |
| 0.000 | 1.75×10¹⁹ | 44.3004 | 0.0000 | 0.0504 | 102.1170 | 0.0000 | 0.0037 |
| +0.020 | 3.01×10¹⁹ | 74.5033 | 0.0000 | 0.0845 | 164.3010 | 0.0000 | 0.0075 |
| +0.040 | 4.78×10¹⁹ | 114.4250 | 0.0000 | 0.1291 | 237.5400 | 0.0000 | 0.0150 |
| +0.060 | 7.11×10¹⁹ | 163.0540 | 0.0000 | 0.1825 | 314.9230 | 0.0000 | 0.0289 |

Between those rows, the 1.0×10¹⁷ holes per cm³ of a net doping of 10¹⁷ have this σ/τ, in the same unit:

```
    0.2626     0.0000     0.0003
    0.0000     0.6423     0.0000
    0.0003     0.0000     0.0000
```

Dividing by ne²/mₑ = 0.2818, also in that unit, gives 1/m in 1/mₑ:

```
    0.932     0.000     0.001
    0.000     2.279     0.000
    0.001     0.000     0.000
```

Its principal masses are 0.44 along [−1 1 0], 1.1 along [1 1 0] and over 30 along [0 0 1]. The conductivity mass of grains side by side is their harmonic mean, 0.934 mₑ. The Fermi level lies 0.142 eV from the edge, inside the gap, where one parabolic band of free electrons would hold 1.04×10¹⁷ per cm³. The density-of-states mass is therefore (1.00×10¹⁷/1.04×10¹⁷)^(2/3) = 0.971 mₑ.

With four different tenths of the k-points left out of the fit, though never the two at the edges, the conductivity mass is 0.9345, 0.9462, 0.9376 and 0.9312. Its largest change, 0.012 mₑ, is taken as the error from the sampling.

For electrons at 300 K, BoltzTraP2 returned these densities and conductivities, with σ/τ in 10¹⁶ S/(m s):

| Fermi level into the band (eV) | Electrons per cm³ | xx | xy | xz | yy | yz | zz |
| --- | --- | --- | --- | --- | --- | --- | --- |
| −0.220 | 1.07×10¹⁶ | 0.0410 | 0.0000 | 0.0000 | 0.0146 | 0.0000 | 0.0002 |
| −0.200 | 2.32×10¹⁶ | 0.0888 | 0.0000 | 0.0001 | 0.0317 | 0.0000 | 0.0004 |
| −0.180 | 5.02×10¹⁶ | 0.1925 | 0.0000 | 0.0002 | 0.0688 | 0.0000 | 0.0009 |
| −0.160 | 1.09×10¹⁷ | 0.4170 | 0.0000 | 0.0004 | 0.1491 | 0.0000 | 0.0019 |
| −0.140 | 2.36×10¹⁷ | 0.9031 | 0.0000 | 0.0008 | 0.3228 | 0.0000 | 0.0041 |
| −0.120 | 5.10×10¹⁷ | 1.9537 | 0.0000 | 0.0018 | 0.6984 | 0.0000 | 0.0088 |
| −0.100 | 1.10×10¹⁸ | 4.2169 | 0.0000 | 0.0039 | 1.5076 | 0.0000 | 0.0190 |
| −0.080 | 2.37×10¹⁸ | 9.0584 | 0.0000 | 0.0083 | 3.2392 | 0.0000 | 0.0408 |
| −0.060 | 5.08×10¹⁸ | 19.2659 | 0.0000 | 0.0175 | 6.8924 | 0.0000 | 0.0862 |
| −0.040 | 1.07×10¹⁹ | 40.1842 | 0.0000 | 0.0358 | 14.3878 | 0.0000 | 0.1782 |
| −0.020 | 2.20×10¹⁹ | 80.9513 | 0.0000 | 0.0692 | 29.0205 | 0.0000 | 0.3542 |
| 0.000 | 4.36×10¹⁹ | 154.7070 | 0.0000 | 0.1223 | 55.5325 | 0.0000 | 0.6703 |
| +0.020 | 8.22×10¹⁹ | 277.3080 | 0.0000 | 0.1918 | 99.6249 | 0.0000 | 1.2133 |

Between those rows, the 1.0×10¹⁷ electrons per cm³ of a net doping of 10¹⁷ have this σ/τ, in the same unit:

```
    0.3833     0.0000     0.0004
    0.0000     0.1370     0.0000
    0.0004     0.0000     0.0017
```

Dividing by ne²/mₑ = 0.2818, also in that unit, gives 1/m in 1/mₑ:

```
    1.360     0.000     0.001
    0.000     0.486     0.000
    0.001     0.000     0.006
```

Its principal masses are 0.74 along [1 1 0], 2.1 along [−1 1 0] and over 30 along [0 0 1]. The conductivity mass of grains side by side is their harmonic mean, 1.62 mₑ. The Fermi level lies 0.162 eV from the edge, inside the gap, where one parabolic band of free electrons would hold 4.71×10¹⁶ per cm³. The density-of-states mass is therefore (1.00×10¹⁷/4.71×10¹⁶)^(2/3) = 1.65 mₑ.

With four different tenths of the k-points left out of the fit, though never the two at the edges, the conductivity mass is 1.634, 1.623, 1.636 and 1.624. Its largest change, 0.016 mₑ, is taken as the error from the sampling. BoltzTraP2's four fits and sums, for both carriers, took 11 s on 4 CPUs (AMD EPYC).

Hotter carriers reach further from the edge, where a band is no longer a parabola and other valleys begin:

| Carriers | T (K) | Lightest | Middle | Heaviest | Conductivity mass | Density-of-states mass |
| --- | --- | --- | --- | --- | --- | --- |
| holes | 300 | 0.439 | 1.07 | over 30 | 0.934 | 0.971 |
| holes | 600 | 0.711 | 1.32 | over 30 | 1.39 | 1.00 |
| holes | 900 | 1.03 | 1.60 | over 30 | 1.88 | 1.14 |
| electrons | 300 | 0.735 | 2.06 | over 30 | 1.62 | 1.65 |
| electrons | 600 | 1.15 | 2.58 | over 30 | 2.38 | 2.13 |
| electrons | 900 | 1.54 | 2.86 | over 30 | 3.00 | 2.25 |

#### The undoped crystal

A band holds carriers as N = 2(m kT/2πħ²)^(3/2) levels at its edge would, with m the density-of-states mass above. Heat then excites nᵢ = √(N_c N_v) exp(−E_g/2kT) of each kind. The gap is 1.716 + 1.234 = 2.950 eV, with the correction from the dielectric-dependent hybrid of r²SCAN, and is kept at its value for atoms at rest. Hybrids differ in how much exact exchange they mix in, and so in the gap. In the calculation of this polymorph's optics, HSE06 widens it by 2.241 − 1.650 = 0.591 eV. That would multiply nᵢ at 300 K by exp((1.234 − 0.591) eV/2kT), which is about 2.5×10⁵, and shows how uncertain nᵢ is.

| T (K) | N_c (per cm³) | N_v (per cm³) | E_g/2kT | nᵢ (per cm³) | Fermi level above the valence top (eV) |
| --- | --- | --- | --- | --- | --- |
| 300 | 5.33×10¹⁹ | 2.40×10¹⁹ | 57.06 | 5.94×10⁻⁶ | 1.465 |
| 600 | 2.21×10²⁰ | 7.12×10¹⁹ | 28.53 | 5.11×10⁷ | 1.446 |
| 900 | 4.39×10²⁰ | 1.59×10²⁰ | 19.02 | 1.45×10¹² | 1.436 |

#### The Hall effect

With one kind of carrier alone, a Hall measurement gives n/r in place of the carriers' density n. With one time between collisions, the factor r is 1 for a single parabolic band, and departs from it where bands are warped or where light and heavy carriers conduct together. The sums were taken on a mesh of 75×75×21. For each carrier, S is the sum of v²(−∂f/∂E) along an axis, in 1/mₑ, and A is that of the slopes times the band's curvature in the plane of two axes, in 1/mₑ². For a field along axis 3, r₃ = A₁₂/(S₁S₂), and likewise for the others. None is given where the carriers would have to move along an axis with a mass over 3, since they would hop. A time that changes with energy would raise r. The fit and these sums took 4 s on 16 CPUs (Intel Xeon).

For holes, axes 1, 2 and 3 lie along [−1 1 0], [1 1 0] and [0 0 −1].

| T (K) | Per cm³ | S₁ | S₂ | S₃ | A₂₃ | A₁₃ | A₁₂ | r₃ |
| --- | --- | --- | --- | --- | --- | --- | --- | --- |
| 300 | 10¹⁷ | 2.280 | 0.9314 | 5.673×10⁻⁵ | 3.088×10⁻⁵ | 4.244×10⁻⁵ | 2.115 | 1.00 |
| 300 | 10¹⁹ | 2.163 | 0.9136 | 6.577×10⁻⁵ | 3.753×10⁻⁵ | 5.110×10⁻⁵ | 1.952 | 0.99 |
| 300 | 10²⁰ | 1.394 | 0.7782 | 1.843×10⁻⁴ | 1.660×10⁻⁴ | 1.952×10⁻⁴ | 0.9491 | 0.87 |
| 600 | 10¹⁷ | 1.407 | 0.7577 | 2.159×10⁻⁴ | 1.887×10⁻⁴ | 2.298×10⁻⁴ | 1.050 | 0.98 |
| 600 | 10¹⁹ | 1.367 | 0.7497 | 2.233×10⁻⁴ | 1.961×10⁻⁴ | 2.386×10⁻⁴ | 1.001 | 0.98 |
| 600 | 10²⁰ | 1.105 | 0.6925 | 2.803×10⁻⁴ | 2.536×10⁻⁴ | 3.068×10⁻⁴ | 0.6972 | 0.91 |
| 900 | 10¹⁷ | 0.9692 | 0.6262 | 2.640×10⁻⁴ | 2.337×10⁻⁴ | 2.864×10⁻⁴ | 0.6087 | 1.00 |
| 900 | 10¹⁹ | 0.9559 | 0.6226 | 2.660×10⁻⁴ | 2.356×10⁻⁴ | 2.888×10⁻⁴ | 0.5944 | 1.00 |
| 900 | 10²⁰ | 0.8575 | 0.5947 | 2.798×10⁻⁴ | 2.490×10⁻⁴ | 3.054×10⁻⁴ | 0.4932 | 0.97 |

For electrons, axes 1, 2 and 3 lie along [−1 −1 0], [−1 1 0] and [0 0 −1].

| T (K) | Per cm³ | S₁ | S₂ | S₃ | A₂₃ | A₁₃ | A₁₂ | r₃ |
| --- | --- | --- | --- | --- | --- | --- | --- | --- |
| 300 | 10¹⁷ | 1.360 | 0.4861 | 0.006149 | 0.009198 | 0.009652 | 0.5911 | 0.89 |
| 300 | 10¹⁹ | 1.333 | 0.4773 | 0.005918 | 0.009264 | 0.009083 | 0.5612 | 0.88 |
| 300 | 10²⁰ | 1.174 | 0.4218 | 0.005188 | 0.01060 | 0.007344 | 0.3917 | 0.79 |
| 600 | 10¹⁷ | 0.8686 | 0.3877 | 0.004452 | 0.01065 | 0.005824 | 0.2698 | 0.80 |
| 600 | 10¹⁹ | 0.8633 | 0.3867 | 0.004434 | 0.01067 | 0.005784 | 0.2664 | 0.80 |
| 600 | 10²⁰ | 0.8202 | 0.3789 | 0.004298 | 0.01077 | 0.005485 | 0.2407 | 0.77 |
| 900 | 10¹⁷ | 0.6486 | 0.3492 | 0.003583 | 0.008809 | 0.004149 | 0.1829 | 0.81 |
| 900 | 10¹⁹ | 0.6460 | 0.3488 | 0.003573 | 0.008796 | 0.004129 | 0.1817 | 0.81 |
| 900 | 10²⁰ | 0.6231 | 0.3451 | 0.003487 | 0.008656 | 0.003959 | 0.1721 | 0.80 |

#### Limits

A mass's error bar is its largest change when a tenth of the k-points is left out of the fit. That covers the sampling alone, and not the functional or the model. Along [0 0 1] the holes' mass is over 3, so their motion that way would be by hopping, and band transport's values along it aren't to be believed. Along [0 0 1] the electrons' mass is over 3, so their motion that way would be by hopping, and band transport's values along it aren't to be believed. Two of the holes' bands meet within 0.1 eV of the edge. The series rounds such a crossing, which can move the mass by more than its error bar. Spin–orbit coupling is left out of F1-1432 and F1-1, though heavy elements make up much of a band edge in the run that relaxed the cell, so that side's mass is uncertain. No Boltzmann mobility of F1-1432 is given. It would need the static permittivity and the elastic constants of this cell from DFT. Whether the crystal can be doped is a question for its defects.
